# Simulated properties of Na2Cu4TeCl8, polymorph S1

The nominal charges in Na2Cu4TeCl8 are Na +1, Cu +2, Te -2 and Cl -1. A structure search gave the polymorphs and their orderings their names. “The learned potential” is the interatomic potential of that search. Our DFT code, like VASP, is a plane-wave DFT code. These logs supplement a report on the compound, whose other calculations supply the inputs that aren't derived here.

S1, an ordered state, as relaxed in r²SCAN+rVV10 with no U, in fractional coordinates:
P21; a 6.766, b 13.673, c 7.171, α 90.0, β 91.3, γ 90.0
Na 2a 0.257 0.253 0.258
Na 2a 0.733 0.998 0.156
Cu 2a 0.856 0.580 0.176
Cu 2a 0.765 0.402 0.143
Cu 2a 0.534 0.521 0.358
Cu 2a 0.702 0.233 0.876
Te 2a 0.227 0.788 0.438
Cl 2a 0.906 0.685 0.427
Cl 2a 0.496 0.345 0.020
Cl 2a 0.064 0.446 0.201
Cl 2a 0.530 0.601 0.090
Cl 2a 0.908 0.446 0.692
Cl 2a 0.563 0.891 0.482
Cl 2a 0.565 0.136 0.406
Cl 2a 0.957 0.169 0.052
Na has 6 or 7 Cl at 2.69–3.02 Å; Cu has 2 to 4 Te/Cl at 2.14–2.43 Å; Te–Cl contacts of 2.52–2.74 Å.
By those neighbours, the Na polyhedra share corners and edges with one another and form a three-dimensional network; the Cu polyhedra share corners with one another and form sheets. All the bonds between cations and anions together form a three-dimensional network.

A calculation below may use another cell or other axes, or relax the structure again.

## Magnetism of Na2Cu4TeCl8, polymorph S1

These runs look for the magnetic ground state. They fix a Hubbard U, try several fillings of the open shells, and go on to compare spin orders where there are any to compare.

Starting structure, polymorph S1, as r²SCAN+rVV10 relaxed it
atoms  volume (Å³ an atom)
30     22.110

Our DFT code, linear response in r²SCAN+U, polymorph S1, in a first state, with U in = Cu 4.0 eV, cell repeated 1×1×1
Crystal: 30 atoms, lattice volume = 663.289 Å³
Cu (atom 20 and its equivalents): n₀ = 9.8899, χ₀ = -0.0307 eV⁻¹, χ = -0.0208 eV⁻¹, U = 15.291 eV
Cu (atom 21 and its equivalents): n₀ = 9.8612, χ₀ = -0.0353 eV⁻¹, χ = -0.0256 eV⁻¹, U = 10.657 eV
Cu (atom 24 and its equivalents): n₀ = 9.8872, χ₀ = -0.0311 eV⁻¹, χ = -0.0222 eV⁻¹, U = 12.705 eV
Cu (atom 26 and its equivalents): n₀ = 9.8802, χ₀ = -0.0361 eV⁻¹, χ = -0.0241 eV⁻¹, U = 13.762 eV

Mean energy of the shell's filled levels (eV), polymorph S1, and the U at which r²SCAN+U meets HSE06: U in + (HSE06 − at U in) / (at U in + 1 − at U in)
element  measured from                       HSE06  at U in  at U in + 1  U (eV)
Cu       the mean of the filled Cl p levels  1.64   0.87     0.459        2.12

U by element, polymorph S1. The U used comes from the state before the last search, as the mean over that element's sites, and the last column is how far it moves when recalculated in that search's lowest state
element  U used (eV)  from              change (eV)
Cu       2.12         matched to HSE06  no usable value

Occupation-matrix control in r²SCAN+U, polymorph S1, Cu with 10 electrons: 1 of 1 starts converged (the shell has 1 high-spin filling), and the lowest 1 are listed
start                                     above lowest (eV an ion)  gap (eV)  moments (μB)
↑ z2 xz yz x2-y2 xy, ↓ z2 xz yz x2-y2 xy  0.0000                    2.02      Cu |m| 0.00 to 0.00

Our DFT code, U-ramping in r²SCAN+U, polymorph S1 (some columns)
ramp step   1: up U = 0.0000 eV  F+E_penalty+E_count = -90359.10579639 eV  (n_scf = 21, accepted)
ramp step   2: up U = 0.2500 eV  F+E_penalty+E_count = -90358.93722402 eV  (n_scf = 12, accepted)
ramp step   3: up U = 0.5000 eV  F+E_penalty+E_count = -90358.77270561 eV  (n_scf = 12, accepted)
ramp step   4: up U = 1.0000 eV  F+E_penalty+E_count = -90358.45539053 eV  (n_scf = 13, accepted)
ramp step   5: up U = 1.5000 eV  F+E_penalty+E_count = -90358.15298577 eV  (n_scf = 12, accepted)
ramp step   6: up U = 2.1200 eV  F+E_penalty+E_count = -90357.79745645 eV  (n_scf = 13, accepted)

The routes to the ground state at that U, polymorph S1. Each is named for its start, which the run is free to leave. The fillings tried have the nominal charge's count of electrons, or one within an electron of it. Where none of them beat the state that the search began with, an element's lowest filling is that state's
route                          E (eV)        gap (eV)  moments (μB)
lowest of all                  -90357.79746  2.025     Cu +0.00,-0.00,-0.00,+0.00,+0.00,+0.00,-0.00,-0.00
each element's lowest filling  -90357.79745  2.025     Cu +0.00,+0.00,+0.00,+0.00,+0.00,+0.00,+0.00,+0.00
Our code's search              -90357.79746  2.025     Cu +0.00,+0.00,+0.00,+0.00,+0.00,+0.00,+0.00,+0.00
U-ramping                      -90357.79746  2.025     Cu +0.00,-0.00,-0.00,+0.00,+0.00,+0.00,-0.00,-0.00

### Limits

An order is the lowest only among the collinear ones that were tried, and on the one state of the open shells that they started from. Any temperature is for classical spins with fitted couplings. For an open f shell that isn't half filled, those leave out the shell's large anisotropy, and the temperature is no prediction.

## Charges and bonding of Na2Cu4TeCl8 in polymorph S1

It is one ordered structure, in space group P21.

Bader's analysis divides space at the surfaces across which the electron density has no gradient, so that each nucleus has a basin. The basins were found in the density of all electrons, rebuilt from the projector-augmented waves, with the weights of Yu and Trinkle in critic2. The smooth valence density was then added up in them, since a grid can't resolve the cusps at the nuclei.

The cell has 30 atoms, and these vectors in Å, which fix the axes x, y and z and all fractional coordinates: a₁ = (-6.7646, 0.0000, -0.1587); a₂ = (0.3268, 0.0000, -7.1637); a₃ = (0.0000, -13.6728, 0.0000). The density is that of r²SCAN+rVV10 in VASP at 600 eV, on a 4×3×2 mesh of k-points, and is tabulated on a grid of 120×120×240 points.

```
       N       E                     dE             d eps       ncg     rms          rms(c)
DAV:   1    -0.270972012645E+03   -0.27097E+03   -0.15621E+01  6368   0.288E+01    0.128E+01
DAV:   2    -0.269700363075E+03    0.12716E+01   -0.12777E+01  4504   0.481E+01    0.865E+00
DAV:   3    -0.269615772823E+03    0.84590E-01   -0.27296E+00  6384   0.126E+01    0.300E+00
DAV:   4    -0.269643265489E+03   -0.27493E-01   -0.38920E-01  6240   0.559E+00    0.245E+00
DAV:   5    -0.269631870674E+03    0.11395E-01   -0.11448E-01  5528   0.430E+00    0.769E-01
DAV:   6    -0.269636186146E+03   -0.43155E-02   -0.50013E-02  6584   0.850E-01    0.380E-01
DAV:   7    -0.269635878133E+03    0.30801E-03   -0.31832E-03  5056   0.689E-01    0.322E-01
DAV:   8    -0.269635847102E+03    0.31031E-04   -0.14832E-03  6832   0.280E-01    0.238E-01
DAV:   9    -0.269635632528E+03    0.21457E-03   -0.14826E-03  5584   0.574E-01    0.418E-02
DAV:  10    -0.269635627229E+03    0.52992E-05   -0.24374E-04  4960   0.176E-01    0.456E-02
DAV:  11    -0.269635620440E+03    0.67886E-05   -0.85082E-05  4408   0.517E-02
   1 F= -.26963562E+03 E0= -.26963562E+03  d E =-.499508E-18
```

This is critic2's table, with the atoms in order of atomic number. Volumes are in bohr³, each of 0.14818 Å³. The last column has the valence electrons in each basin, and the columns cp, ncp and mult, which label the sites, aren't used. Nor are Pop and Lap, the sums of the whole density and its Laplacian, which the cusps spoil.

```
* Integrated atomic properties
# Integrable properties 1 to 4
# Id   cp   ncp   Name  Z   mult     Volume            Pop             Lap          electrons
  1    1    1      Na   11  --   6.36003641E+01  1.01937875E+01 -2.29291299E-03  6.11856860E+00
  2    2    1      Na   11  --   6.36003641E+01  1.01937875E+01 -2.29291298E-03  6.11856860E+00
  3    3    2      Na   11  --   6.51787991E+01  1.00654950E+01  4.09711150E-02  6.11045895E+00
  4    4    2      Na   11  --   6.51787991E+01  1.00654950E+01  4.09711150E-02  6.11045895E+00
  5    5    3      Cl   17  --   1.96440888E+02  1.73015740E+01 -1.97808673E-02  7.58119743E+00
  6    6    4      Cl   17  --   1.88760481E+02  1.73523302E+01 -1.13637397E-01  7.65102211E+00
  7    7    4      Cl   17  --   1.88760481E+02  1.73523302E+01 -1.13637397E-01  7.65102211E+00
  8    8    3      Cl   17  --   1.96440888E+02  1.73015740E+01 -1.97808672E-02  7.58119743E+00
  9    9    5      Cl   17  --   1.90963868E+02  1.81343819E+01 -1.17544493E-01  7.62323092E+00
  10   10   5      Cl   17  --   1.90963868E+02  1.81343819E+01 -1.17544493E-01  7.62323092E+00
  11   11   6      Cl   17  --   1.73906861E+02  1.74831252E+01 -3.08435988E-01  7.62445145E+00
  12   12   7      Cl   17  --   2.19324811E+02  1.93592176E+01  1.27084210E-01  7.58249878E+00
  13   13   6      Cl   17  --   1.73906861E+02  1.74831252E+01 -3.08435988E-01  7.62445145E+00
  14   14   7      Cl   17  --   2.19324811E+02  1.93592176E+01  1.27084209E-01  7.58249878E+00
  15   15   8      Cl   17  --   1.86202274E+02  1.75019899E+01  8.85681902E-02  7.59637809E+00
  16   16   9      Cl   17  --   2.01468618E+02  1.74480830E+01  1.34630389E-01  7.65721732E+00
  17   17   8      Cl   17  --   1.86202274E+02  1.75019899E+01  8.85681902E-02  7.59637809E+00
  18   18   9      Cl   17  --   2.01468618E+02  1.74480830E+01  1.34630388E-01  7.65721732E+00
  19   19   10     Cl   17  --   2.00382563E+02  1.75421075E+01  4.26281462E-03  7.70541536E+00
  20   20   10     Cl   17  --   2.00382563E+02  1.75421075E+01  4.26281471E-03  7.70541536E+00
  21   21   11     Cu   29  --   8.86735668E+01  2.79544559E+01  1.95889310E-01  1.03743043E+01
  22   22   12     Cu   29  --   1.02597887E+02  2.80176695E+01 -7.53218718E-02  1.04774807E+01
  23   23   12     Cu   29  --   1.02597887E+02  2.80176695E+01 -7.53218718E-02  1.04774807E+01
  24   24   11     Cu   29  --   8.86735668E+01  2.79544559E+01  1.95889310E-01  1.03743043E+01
  25   25   13     Cu   29  --   9.78701503E+01  3.60729329E+01  7.83754952E-02  1.03991685E+01
  26   26   13     Cu   29  --   9.78701503E+01  3.60729329E+01  7.83754953E-02  1.03991685E+01
  27   27   14     Cu   29  --   9.78010302E+01  3.00421712E+01  1.72871398E-02  1.04714403E+01
  28   28   14     Cu   29  --   9.78010302E+01  3.00421712E+01  1.72871398E-02  1.04714403E+01
  29   29   15     Te   52  --   1.64875452E+02  4.95103060E+01 -5.00551326E-02  5.02716560E+00
  30   30   15     Te   52  --   1.64875452E+02  4.95103060E+01 -5.00551334E-02  5.02716560E+00
------------------------------------------------------------------------------------------------
  Sum                            4.47609523E+03  6.67959255E+02 -2.71160247E-11  2.39999997E+02
```

critic2 took 13.4 s, reading the grids included, with 16 threads (AMD EPYC).

The basins hold 240.000 of the cell's 240 valence electrons, and fill 663.29 of its 663.29 Å³. An atom's charge is the valence count that the calculation gives it, less the electrons N in its basin. Its radius is that of a sphere of the basin's volume.

| Site | Atoms | Fractional position | Valence | N | Charge (e) | Volume (Å³) | Radius (Å) |
| --- | --- | --- | --- | --- | --- | --- | --- |
| Na1 | 2 | 0.743 0.742 0.247 | 7 | 6.119 | +0.881 | 9.42 | 1.31 |
| Na2 | 2 | 0.267 0.844 0.502 | 7 | 6.111 | +0.889 | 9.66 | 1.32 |
| Cu1 | 2 | 0.144 0.824 0.920 | 11 | 10.374 | +0.626 | 13.14 | 1.46 |
| Cu2 | 2 | 0.235 0.857 0.098 | 11 | 10.477 | +0.523 | 15.20 | 1.54 |
| Cu3 | 2 | 0.466 0.642 0.979 | 11 | 10.399 | +0.601 | 14.50 | 1.51 |
| Cu4 | 2 | 0.298 0.124 0.267 | 11 | 10.471 | +0.529 | 14.49 | 1.51 |
| Te | 2 | 0.773 0.562 0.712 | 6 | 5.027 | +0.973 | 24.43 | 1.80 |
| Cl1 | 2 | 0.094 0.573 0.815 | 7 | 7.581 | -0.581 | 29.11 | 1.91 |
| Cl2 | 2 | 0.504 0.980 0.155 | 7 | 7.651 | -0.651 | 27.97 | 1.88 |
| Cl3 | 2 | 0.936 0.799 0.054 | 7 | 7.623 | -0.623 | 28.30 | 1.89 |
| Cl4 | 2 | 0.470 0.910 0.899 | 7 | 7.625 | -0.625 | 25.77 | 1.83 |
| Cl5 | 2 | 0.092 0.308 0.054 | 7 | 7.582 | -0.582 | 32.50 | 1.98 |
| Cl6 | 2 | 0.437 0.518 0.609 | 7 | 7.596 | -0.596 | 27.59 | 1.87 |
| Cl7 | 2 | 0.435 0.594 0.364 | 7 | 7.657 | -0.657 | 29.85 | 1.92 |
| Cl8 | 2 | 0.043 0.948 0.331 | 7 | 7.705 | -0.705 | 29.69 | 1.92 |

For an error bar the charges were found again in r²SCAN with lighter settings: 500 eV, a 2×2×1 mesh, a grid of 96×100×192 points and no rVV10.

```
* Integrated atomic properties
# Integrable properties 1 to 4
# Id   cp   ncp   Name  Z   mult     Volume            Pop             Lap          electrons
  1    1    1      Na   11  --   6.37724387E+01  9.98105492E+00  8.20488296E-03  6.11779523E+00
  2    2    1      Na   11  --   6.37724387E+01  9.98105492E+00  8.20488296E-03  6.11779523E+00
  3    3    2      Na   11  --   6.53773471E+01  9.92015502E+00  1.80821137E-02  6.10974114E+00
  4    4    2      Na   11  --   6.53773471E+01  9.92015502E+00  1.80821137E-02  6.10974114E+00
  5    5    3      Cl   17  --   1.96296497E+02  1.73430805E+01 -1.26547686E-01  7.57993594E+00
  6    6    4      Cl   17  --   1.88749384E+02  1.74671703E+01  6.06194578E-02  7.65091881E+00
  7    7    4      Cl   17  --   1.88749384E+02  1.74671703E+01  6.06194578E-02  7.65091881E+00
  8    8    3      Cl   17  --   1.96296497E+02  1.73430805E+01 -1.26547686E-01  7.57993594E+00
  9    9    5      Cl   17  --   1.90820123E+02  1.75621561E+01  1.97721727E-01  7.62276928E+00
  10   10   5      Cl   17  --   1.90820123E+02  1.75621561E+01  1.97721727E-01  7.62276928E+00
  11   11   6      Cl   17  --   1.73787596E+02  1.79450403E+01 -2.24188719E-01  7.62473105E+00
  12   12   7      Cl   17  --   2.19406461E+02  1.74652866E+01 -2.38324829E-01  7.58151043E+00
  13   13   6      Cl   17  --   1.73787596E+02  1.79450403E+01 -2.24188719E-01  7.62473105E+00
  14   14   7      Cl   17  --   2.19406461E+02  1.74652866E+01 -2.38324829E-01  7.58151043E+00
  15   15   8      Cl   17  --   1.86004966E+02  1.89390741E+01  2.81439027E-01  7.59487944E+00
  16   16   9      Cl   17  --   2.01422317E+02  1.74147647E+01 -1.99580422E-01  7.65776364E+00
  17   17   8      Cl   17  --   1.86004966E+02  1.89390741E+01  2.81439027E-01  7.59487944E+00
  18   18   9      Cl   17  --   2.01422317E+02  1.74147647E+01 -1.99580422E-01  7.65776364E+00
  19   19   10     Cl   17  --   2.00376866E+02  1.75583592E+01 -5.19934244E-02  7.70649527E+00
  20   20   10     Cl   17  --   2.00376866E+02  1.75583592E+01 -5.19934244E-02  7.70649527E+00
  21   21   11     Cu   29  --   8.84770347E+01  2.70805315E+01  3.09436511E-01  1.03716698E+01
  22   22   12     Cu   29  --   1.02621493E+02  2.73000532E+01 -6.63999370E-02  1.04783942E+01
  23   23   12     Cu   29  --   1.02621493E+02  2.73000532E+01 -6.63999370E-02  1.04783942E+01
  24   24   11     Cu   29  --   8.84770347E+01  2.70805315E+01  3.09436511E-01  1.03716698E+01
  25   25   13     Cu   29  --   9.79458258E+01  2.90785915E+01 -3.22117956E-02  1.03996499E+01
  26   26   13     Cu   29  --   9.79458258E+01  2.90785915E+01 -3.22117956E-02  1.03996499E+01
  27   27   14     Cu   29  --   9.78058383E+01  2.71277712E+01  5.83468474E-02  1.04705142E+01
  28   28   14     Cu   29  --   9.78058383E+01  2.71277712E+01  5.83468474E-02  1.04705142E+01
  29   29   15     Te   52  --   1.65183428E+02  4.95925786E+01  5.39624628E-03  5.03323076E+00
  30   30   15     Te   52  --   1.65183428E+02  4.95925786E+01  5.39624630E-03  5.03323076E+00
------------------------------------------------------------------------------------------------
  Sum                            4.47609523E+03  6.43551336E+02 -2.18826849E-11  2.39999998E+02
```

critic2 took 4.2 s, reading the grids included, with 16 threads (Intel(R) Xeon(R) Processor).

Then they were found with those settings in the hybrid HSE06.

```
       N       E                     dE             d eps       ncg     rms          rms(c)
DAV:   1    -0.111936867563E+03   -0.11194E+03   -0.36591E+00  1755   0.179E+01    0.369E+00
DAV:   2    -0.111965363408E+03   -0.28496E-01   -0.15139E+00  1320   0.110E+01    0.415E+00
DAV:   3    -0.111949671120E+03    0.15692E-01   -0.26765E-01  1890   0.349E+00    0.360E+00
DAV:   4    -0.111949782018E+03   -0.11090E-03   -0.46005E-02  1740   0.109E+00    0.283E+00
DAV:   5    -0.111946588022E+03    0.31940E-02   -0.61888E-03  1155   0.650E-01    0.204E+00
DAV:   6    -0.111944799908E+03    0.17881E-02   -0.19818E-03   915   0.288E-01    0.146E+00
DAV:   7    -0.111943848615E+03    0.95129E-03   -0.63205E-04   720   0.130E-01    0.108E+00
DAV:   8    -0.111943339079E+03    0.50954E-03   -0.58356E-04   720   0.111E-01    0.808E-01
DAV:   9    -0.111943079539E+03    0.25954E-03   -0.41641E-04   720   0.103E-01    0.597E-01
DAV:  10    -0.111942954729E+03    0.12481E-03   -0.36979E-04   720   0.924E-02    0.445E-01
DAV:  11    -0.111942897726E+03    0.57003E-04   -0.25585E-04   675   0.796E-02    0.327E-01
DAV:  12    -0.111942874508E+03    0.23218E-04   -0.19654E-04   675   0.679E-02    0.243E-01
DAV:  13    -0.111942866975E+03    0.75327E-05   -0.13455E-04   675   0.570E-02    0.178E-01
DAV:  14    -0.111942866303E+03    0.67236E-06   -0.97002E-05   675   0.470E-02
   1 F= -.11194287E+03 E0= -.11194287E+03  d E =-.139612E-22
```

```
* Integrated atomic properties
# Integrable properties 1 to 4
# Id   cp   ncp   Name  Z   mult     Volume            Pop             Lap          electrons
  1    1    1      Na   11  --   6.40569132E+01  9.98350710E+00  8.54202779E-03  6.12001410E+00
  2    2    1      Na   11  --   6.40569139E+01  9.98350709E+00  8.54201855E-03  6.12001410E+00
  3    3    2      Na   11  --   6.57013121E+01  9.92232006E+00  1.49579554E-02  6.11176803E+00
  4    4    2      Na   11  --   6.57013122E+01  9.92232012E+00  1.49579422E-02  6.11176805E+00
  5    5    3      Cl   17  --   1.96890532E+02  1.73457906E+01 -1.32099051E-01  7.58279338E+00
  6    6    4      Cl   17  --   1.89126439E+02  1.74612576E+01  5.72811400E-02  7.64502755E+00
  7    7    4      Cl   17  --   1.89126432E+02  1.74612576E+01  5.72819529E-02  7.64502755E+00
  8    8    3      Cl   17  --   1.96890538E+02  1.73457906E+01 -1.32099060E-01  7.58279339E+00
  9    9    5      Cl   17  --   1.91407277E+02  1.75586932E+01  1.85338134E-01  7.61932994E+00
  10   10   5      Cl   17  --   1.91407267E+02  1.75586932E+01  1.85337225E-01  7.61932976E+00
  11   11   6      Cl   17  --   1.74204995E+02  1.79362977E+01 -2.29307077E-01  7.61626841E+00
  12   12   7      Cl   17  --   2.20201349E+02  1.74690719E+01 -2.52454338E-01  7.58593386E+00
  13   13   6      Cl   17  --   1.74204994E+02  1.79362976E+01 -2.29307426E-01  7.61626827E+00
  14   14   7      Cl   17  --   2.20201349E+02  1.74690717E+01 -2.52452848E-01  7.58593379E+00
  15   15   8      Cl   17  --   1.86428860E+02  1.89435663E+01  2.86545490E-01  7.59947520E+00
  16   16   9      Cl   17  --   2.02006314E+02  1.74208512E+01 -1.85433961E-01  7.66415741E+00
  17   17   8      Cl   17  --   1.86428855E+02  1.89435663E+01  2.86546161E-01  7.59947520E+00
  18   18   9      Cl   17  --   2.02006309E+02  1.74208511E+01 -1.85434179E-01  7.66415726E+00
  19   19   10     Cl   17  --   2.00985201E+02  1.75571182E+01 -4.65807900E-02  7.70522432E+00
  20   20   10     Cl   17  --   2.00985203E+02  1.75571182E+01 -4.65805386E-02  7.70522454E+00
  21   21   11     Cu   29  --   8.80552604E+01  2.71072699E+01  3.18496528E-01  1.03979388E+01
  22   22   12     Cu   29  --   1.01391840E+02  2.72997630E+01 -6.78962258E-02  1.04778258E+01
  23   23   12     Cu   29  --   1.01391841E+02  2.72997632E+01 -6.78965110E-02  1.04778259E+01
  24   24   11     Cu   29  --   8.80552560E+01  2.71072699E+01  3.18496736E-01  1.03979388E+01
  25   25   13     Cu   29  --   9.69384974E+01  2.90910824E+01 -2.08938292E-02  1.04119008E+01
  26   26   13     Cu   29  --   9.69384955E+01  2.90910823E+01 -2.08940238E-02  1.04119009E+01
  27   27   14     Cu   29  --   9.69181794E+01  2.71495605E+01  5.50347155E-02  1.04920814E+01
  28   28   14     Cu   29  --   9.69181869E+01  2.71495607E+01  5.50347537E-02  1.04920814E+01
  29   29   15     Te   52  --   1.63734655E+02  4.95291181E+01  8.46850318E-03  4.97026008E+00
  30   30   15     Te   52  --   1.63734653E+02  4.95291181E+01  8.46857473E-03  4.97026018E+00
------------------------------------------------------------------------------------------------
  Sum                            4.47609523E+03  6.43550535E+02 -2.10245380E-11  2.39999998E+02
```

The error bar is the root of the sum of the squares of the two changes in each element's mean. It covers the settings and the choice between these two functionals, and not the choice of how to divide space.

| Element | First run (e) | Lighter settings (e) | HSE06 (e) | ± |
| --- | --- | --- | --- | --- |
| Na | +0.885 | +0.886 | +0.884 | 0.002 |
| Cu | +0.569 | +0.570 | +0.555 | 0.015 |
| Te | +0.973 | +0.967 | +1.030 | 0.063 |
| Cl | -0.628 | -0.627 | -0.627 | 0.000 |

Hirshfeld's rule divides space otherwise. It shares the density at each point among the atoms in proportion to their free, neutral densities, and usually gives smaller charges. Here it was applied to the smooth valence density of the first run.

```
* Integrated atomic properties
# Integrable properties 1 to 4
# Id   cp   ncp   Name  Z   mult     Volume            Pop             Lap          electrons
  1    1    1      Na   11  --   1.52867660E+02  1.09307426E+01  1.70137524E+00  6.84763882E+00
  2    2    1      Na   11  --   1.52867660E+02  1.09307426E+01  1.70137524E+00  6.84763882E+00
  3    3    2      Na   11  --   1.60552312E+02  1.08005757E+01  1.76397841E+00  6.83920926E+00
  4    4    2      Na   11  --   1.60552312E+02  1.08005757E+01  1.76397841E+00  6.83920926E+00
  5    5    3      Cl   17  --   1.56756049E+02  1.68430888E+01 -8.05903658E-01  7.11588972E+00
  6    6    4      Cl   17  --   1.46833198E+02  1.68518374E+01 -5.86723067E-01  7.14876512E+00
  7    7    4      Cl   17  --   1.46833198E+02  1.68518374E+01 -5.86723067E-01  7.14876512E+00
  8    8    3      Cl   17  --   1.56756049E+02  1.68430888E+01 -8.05903658E-01  7.11588972E+00
  9    9    5      Cl   17  --   1.50872933E+02  1.76615389E+01 -5.57275566E-01  7.14838921E+00
  10   10   5      Cl   17  --   1.50872933E+02  1.76615389E+01 -5.57275566E-01  7.14838921E+00
  11   11   6      Cl   17  --   1.37416808E+02  1.69795075E+01 -5.14593011E-01  7.11781728E+00
  12   12   7      Cl   17  --   1.72877509E+02  1.89255974E+01 -9.29460315E-01  7.14202648E+00
  13   13   6      Cl   17  --   1.37416808E+02  1.69795075E+01 -5.14593011E-01  7.11781728E+00
  14   14   7      Cl   17  --   1.72877509E+02  1.89255974E+01 -9.29460315E-01  7.14202648E+00
  15   15   8      Cl   17  --   1.50117123E+02  1.70248221E+01 -7.95034059E-01  7.11418734E+00
  16   16   9      Cl   17  --   1.55888404E+02  1.69594925E+01 -9.41570468E-01  7.16510392E+00
  17   17   8      Cl   17  --   1.50117123E+02  1.70248221E+01 -7.95034059E-01  7.11418734E+00
  18   18   9      Cl   17  --   1.55888404E+02  1.69594925E+01 -9.41570468E-01  7.16510392E+00
  19   19   10     Cl   17  --   1.53063178E+02  1.70367291E+01 -7.62356234E-01  7.19910936E+00
  20   20   10     Cl   17  --   1.53063178E+02  1.70367291E+01 -7.62356234E-01  7.19910936E+00
  21   21   11     Cu   29  --   1.21293128E+02  2.84302736E+01  3.43724594E-01  1.08550778E+01
  22   22   12     Cu   29  --   1.26616032E+02  2.83979631E+01  1.22713709E-01  1.08607746E+01
  23   23   12     Cu   29  --   1.26616032E+02  2.83979631E+01  1.22713709E-01  1.08607746E+01
  24   24   11     Cu   29  --   1.21293128E+02  2.84302736E+01  3.43724594E-01  1.08550778E+01
  25   25   13     Cu   29  --   1.26288740E+02  3.65184992E+01  2.40434632E-01  1.08489019E+01
  26   26   13     Cu   29  --   1.26288740E+02  3.65184992E+01  2.40434632E-01  1.08489019E+01
  27   27   14     Cu   29  --   1.23137294E+02  3.04447681E+01 -2.05914446E-02  1.08654806E+01
  28   28   14     Cu   29  --   1.23137294E+02  3.04447681E+01 -2.05914445E-02  1.08654806E+01
  29   29   15     Te   52  --   2.03467245E+02  5.01741914E+01  1.74128124E+00  5.73162701E+00
  30   30   15     Te   52  --   2.03467245E+02  5.01741914E+01  1.74128124E+00  5.73162701E+00
------------------------------------------------------------------------------------------------
  Sum                            4.47609523E+03  6.67959255E+02 -4.71260808E-11  2.39999997E+02
```

critic2 took 28.5 s, reading the grids included, with 16 threads (AMD EPYC).

| Element | Valence | Mean N | Hirshfeld charge (e) | Bader charge (e) |
| --- | --- | --- | --- | --- |
| Na | 7 | 6.843 | +0.157 | +0.885 |
| Cu | 11 | 10.858 | +0.142 | +0.569 |
| Te | 6 | 5.732 | +0.268 | +0.973 |
| Cl | 7 | 7.144 | -0.144 | -0.628 |

The nominal charges are oxidation states that were assumed with the composition, and not calculated, so they need not be this structure's. Against them the mean Bader charges are Na +0.89 for +1 (89%), Cu +0.57 for +2 (28%), Te +0.97 for -2 (the opposite sign) and Cl -0.63 for -1 (63%).

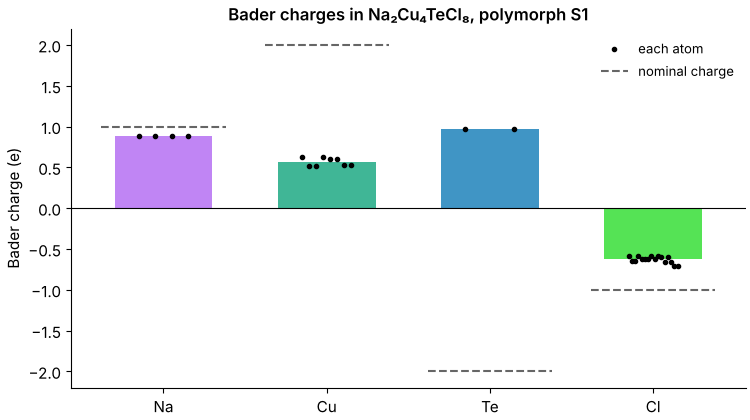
The Bader charge of each atom (dots) and each element's mean (bars), with the assumed nominal charges (dashed).

Neighbours are pairs with no third atom in the sphere that they span, and within 1.2 times either atom's nearest distance, with each distance scaled by the two covalent radii. A contact with under a fifth of the density of the densest one between the same elements is left out, as is one whose line dips twice. Along each pair's straight line the density of all electrons was interpolated, and its least value found. That lies close to the bond critical point of an unbent bond. It is low where closed shells touch, and higher where electrons are shared. Its place divides the distance into two radii.

| Pair | Distance (Å) | In the cell | Least density (e/Å³) | First radius (Å) | Second radius (Å) |
| --- | --- | --- | --- | --- | --- |
| Cu4–Te | 2.434 | 2 | 0.529 | 1.07 | 1.36 |
| Cu2–Cl3 | 2.143 | 2 | 0.644 | 0.99 | 1.16 |
| Cu2–Cl2 | 2.154 | 2 | 0.623 | 0.99 | 1.16 |
| Cu3–Cl4 | 2.210 | 2 | 0.551 | 1.02 | 1.19 |
| Cu3–Cl6 | 2.226 | 2 | 0.532 | 1.02 | 1.20 |
| Cu4–Cl8 | 2.289 | 2 | 0.463 | 1.03 | 1.26 |
| Cu1–Cl4 | 2.296 | 2 | 0.453 | 1.06 | 1.24 |
| Cu1–Cl1 | 2.321 | 2 | 0.428 | 1.07 | 1.25 |
| Cu1–Cl3 | 2.323 | 2 | 0.432 | 1.07 | 1.25 |
| Cu4–Cl2 | 2.326 | 2 | 0.427 | 1.07 | 1.26 |
| Cu3–Cl7 | 2.411 | 2 | 0.358 | 1.08 | 1.33 |
| Cu4–Cl4 | 2.414 | 2 | 0.351 | 1.09 | 1.33 |
| Cu1–Cl8 | 2.417 | 2 | 0.353 | 1.09 | 1.33 |
| Te–Cl5 | 2.515 | 2 | 0.484 | 1.21 | 1.31 |
| Te–Cl1 | 2.583 | 2 | 0.427 | 1.24 | 1.34 |
| Te–Cl6 | 2.686 | 2 | 0.353 | 1.32 | 1.37 |
| Te–Cl7 | 2.739 | 2 | 0.317 | 1.34 | 1.40 |
| Cu1–Cu2 | 2.526 | 2 | 0.264 | 1.26 | 1.26 |
| Cu1–Cu3 | 2.686 | 2 | 0.206 | 1.37 | 1.32 |
| Cu2–Cu3 | 2.757 | 2 | 0.181 | 1.38 | 1.38 |
| Na1–Cl2 | 2.691 | 2 | 0.105 | 1.10 | 1.59 |
| Na1–Cl1 | 2.697 | 2 | 0.101 | 1.11 | 1.59 |
| Na1–Cl8 | 2.737 | 2 | 0.094 | 1.12 | 1.61 |
| Na2–Cl5 | 2.737 | 2 | 0.090 | 1.12 | 1.61 |
| Na1–Cl7 | 2.824 | 2 | 0.078 | 1.16 | 1.67 |
| Na2–Cl4 | 2.843 | 2 | 0.071 | 1.17 | 1.68 |
| Na2–Cl7 | 2.851 | 2 | 0.071 | 1.17 | 1.68 |
| Na2–Cl2 | 2.878 | 2 | 0.066 | 1.18 | 1.70 |
| Na2–Cl8 | 2.886 | 2 | 0.068 | 1.15 | 1.73 |
| Na1–Cl6 | 2.898 | 2 | 0.065 | 1.19 | 1.71 |
| Na1–Cl3 | 2.962 | 2 | 0.053 | 1.21 | 1.75 |
| Na2–Cl3 | 3.014 | 2 | 0.050 | 1.21 | 1.81 |
| Na2–Cl6 | 3.017 | 2 | 0.048 | 1.21 | 1.81 |

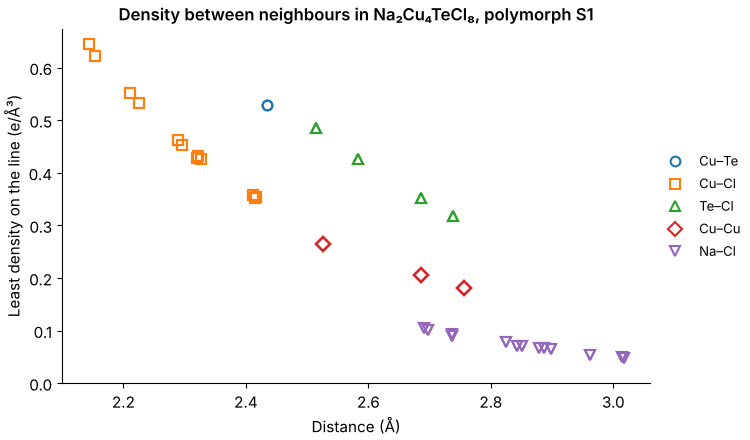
The least electron density on the straight line between each pair of neighbours, against their distance.

This is the density in e/Å³ along the densest contact of each pair of elements, against the share of the way from the first atom to the second.

| Share | Cu–Te, 2.43 Å | Cu–Cl, 2.14 Å | Te–Cl, 2.52 Å | Cu–Cu, 2.53 Å | Na–Cl, 2.69 Å |
| --- | --- | --- | --- | --- | --- |
| 0.15 | 24.7 | 32.5 | 28.2 | 21.8 | 7.46 |
| 0.20 | 9.09 | 14.3 | 12.1 | 7.74 | 2.6 |
| 0.25 | 3.32 | 5.69 | 4.33 | 2.8 | 0.91 |
| 0.30 | 1.4 | 2.37 | 1.73 | 1.17 | 0.34 |
| 0.35 | 0.77 | 1.17 | 0.897 | 0.597 | 0.153 |
| 0.40 | 0.568 | 0.75 | 0.604 | 0.372 | 0.106 |
| 0.45 | 0.53 | 0.645 | 0.5 | 0.284 | 0.12 |
| 0.50 | 0.579 | 0.687 | 0.49 | 0.264 | 0.175 |
| 0.55 | 0.688 | 0.836 | 0.555 | 0.285 | 0.276 |
| 0.60 | 0.87 | 1.07 | 0.702 | 0.373 | 0.446 |
| 0.65 | 1.23 | 1.38 | 0.945 | 0.597 | 0.72 |
| 0.70 | 2.17 | 1.73 | 1.29 | 1.17 | 1.12 |
| 0.75 | 5.1 | 2.08 | 1.7 | 2.8 | 1.64 |
| 0.80 | 13.7 | 3.16 | 2.17 | 7.77 | 2.14 |
| 0.85 | 30.3 | 11 | 5.13 | 21.9 | 3.93 |

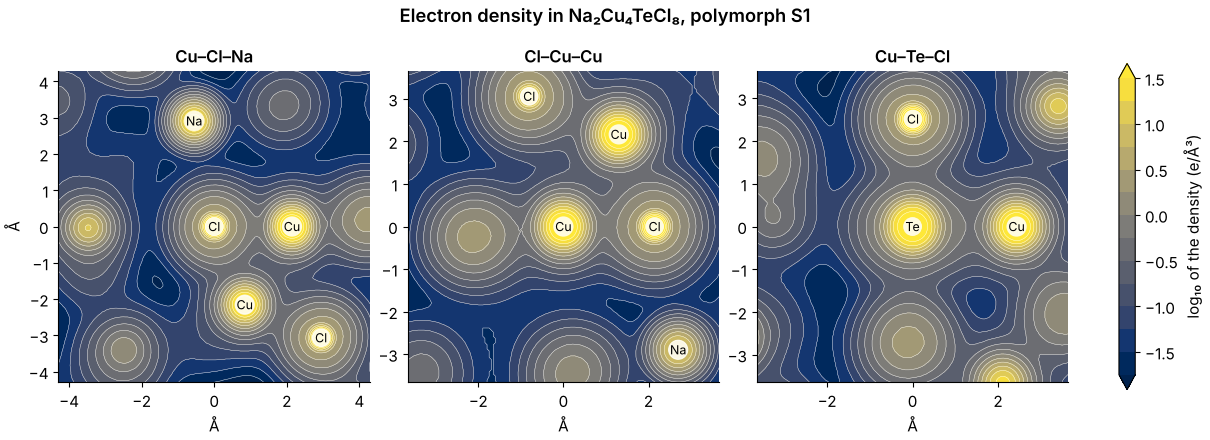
The density of all electrons in planes through Cu–Cl–Na, Cl–Cu–Cu and Cu–Te–Cl, with contours a quarter of a decade apart. Atoms within 0.35 Å of a plane are labelled.

The electron localisation function, ELF, is near 1 where electrons pair, 0.5 in a uniform gas, and near 0 between closed shells. It was found from the smooth valence orbitals on a grid of 42×48×84 points, so it is only qualitative near a nucleus, and means nothing inside the cores. These are its values along the same lines.

| Share | Cu–Te | Cu–Cl | Te–Cl | Cu–Cu | Na–Cl |
| --- | --- | --- | --- | --- | --- |
| 0.25 | 0.15 | 0.07 | 0.71 | 0.18 | 0.34 |
| 0.30 | 0.19 | 0.12 | 0.69 | 0.22 | 0.17 |
| 0.35 | 0.18 | 0.14 | 0.64 | 0.19 | 0.03 |
| 0.40 | 0.22 | 0.16 | 0.59 | 0.17 | 0.02 |
| 0.45 | 0.43 | 0.25 | 0.57 | 0.18 | 0.12 |
| 0.50 | 0.69 | 0.49 | 0.59 | 0.19 | 0.50 |
| 0.55 | 0.85 | 0.72 | 0.67 | 0.18 | 0.78 |
| 0.60 | 0.92 | 0.82 | 0.75 | 0.17 | 0.87 |
| 0.65 | 0.94 | 0.84 | 0.81 | 0.19 | 0.90 |
| 0.70 | 0.94 | 0.82 | 0.82 | 0.22 | 0.91 |
| 0.75 | 0.92 | 0.76 | 0.79 | 0.19 | 0.90 |

| Pair | Mean ELF where the density is least |
| --- | --- |
| Cu–Te | 0.38 |
| Cu–Cl | 0.21 |
| Te–Cl | 0.48 |
| Cu–Cu | 0.18 |
| Na–Cl | 0.02 |

Its maxima above 0.6 that lie over 0.45 Å from every nucleus mark bonding pairs, lone pairs, or the closed outer shell of an anion or a cation. One this close to a heavy atom can lie inside its core. In a void with almost no density the function is unreliable. Those over 0.5 Å beyond the nearest atom's covalent radius aren't listed. This is the highest beside each site.

| Nearest site | ELF | Fractional position | Distance (Å) | Next nearest | Its distance (Å) |
| --- | --- | --- | --- | --- | --- |
| Te | 0.98 | 0.190 0.562 0.190 | 0.97 | Cu2 | 2.47 |
| Cl4 | 0.91 | 0.500 0.000 0.429 | 0.78 | Na2 | 2.16 |
| Cl6 | 0.91 | 0.405 0.625 0.595 | 0.83 | Na2 | 2.25 |
| Cl2 | 0.91 | 0.452 0.938 0.619 | 0.82 | Na2 | 2.14 |
| Cl5 | 0.91 | 0.929 0.604 0.524 | 0.77 | Te | 2.79 |
| Cl3 | 0.91 | 0.881 0.896 0.048 | 0.80 | Na2 | 2.22 |
| Cl1 | 0.91 | 0.143 0.479 0.810 | 0.76 | Na1 | 1.97 |
| Cl7 | 0.90 | 0.357 0.667 0.393 | 0.84 | Na2 | 2.06 |
| Cl8 | 0.90 | 0.095 0.875 0.369 | 0.82 | Na2 | 2.17 |

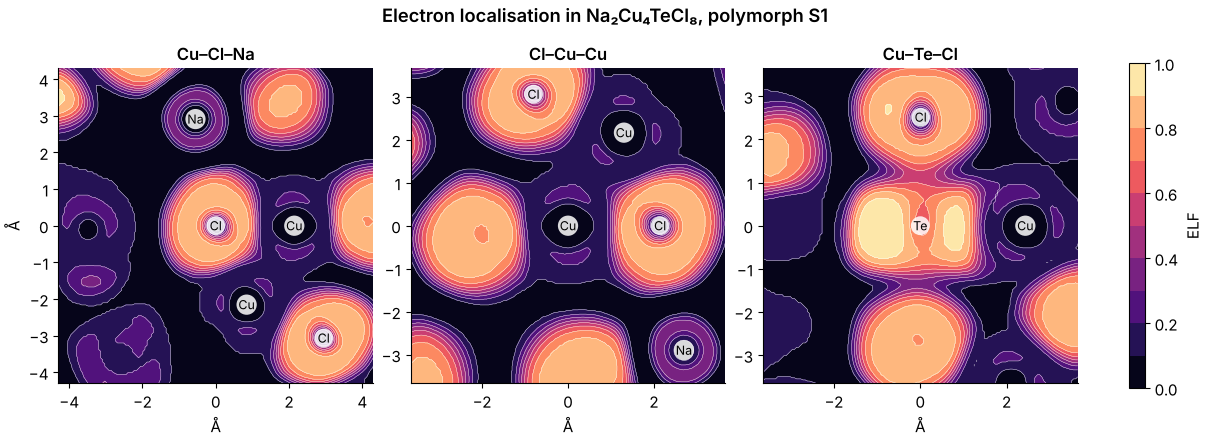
The electron localisation function of the valence electrons in planes through Cu–Cl–Na, Cl–Cu–Cu and Cu–Te–Cl. Atoms within 0.35 Å of a plane are labelled, and values inside their cores mean nothing. Any specks or ragged edges where the density is low are numerical noise.

VASP averages an electron's electrostatic energy in the smooth density over a small sphere round each nucleus. Between atoms of one element, a lower energy tends to bind the core electrons more tightly. It isn't a core level, which also feels exchange and correlation, and the true shape of the atom's own shells inside its sphere. So calculated core levels can split by more or less. These are VASP's values in eV, with the atoms in order of atomic number.

```
 average (electrostatic) potential at core
       1 -50.9762       2 -50.9762       3 -51.0305       4 -51.0305       5-151.4705
       6-151.4439       7-151.4439       8-151.4705       9-151.3032      10-151.3032
      11-151.6980      12-151.0379      13-151.6980      14-151.0379      15-151.5073
      16-151.1000      17-151.5073      18-151.1000      19-150.9383      20-150.9383
      21 -60.8293      22 -61.0953      23 -61.0953      24 -60.8293      25 -60.8500
      26 -60.8500      27 -61.0296      28 -61.0296      29 -98.0069      30 -98.0069
```

| Site | Energy at the core (eV) | Below the element's mean (eV) | Madelung potential of the Bader charges (V) | Of the nominal charges (V) |
| --- | --- | --- | --- | --- |
| Na1 | -50.976 | -0.03 | -7.66 | -10.55 |
| Na2 | -51.031 | +0.03 | -7.94 | -8.97 |
| Cu1 | -60.829 | -0.12 | -5.93 | -10.72 |
| Cu2 | -61.095 | +0.14 | -3.87 | -10.21 |
| Cu3 | -60.850 | -0.10 | -5.54 | -12.48 |
| Cu4 | -61.030 | +0.08 | -4.25 | -16.64 |
| Te | -98.007 | 0.00 | -6.72 | +8.67 |
| Cl1 | -151.470 | +0.16 | +5.29 | +5.61 |
| Cl2 | -151.444 | +0.13 | +6.35 | +13.86 |
| Cl3 | -151.303 | -0.01 | +5.86 | +13.92 |
| Cl4 | -151.698 | +0.39 | +6.13 | +17.04 |
| Cl5 | -151.038 | -0.27 | +4.81 | +3.79 |
| Cl6 | -151.507 | +0.19 | +5.49 | +6.03 |
| Cl7 | -151.100 | -0.21 | +5.65 | +5.94 |
| Cl8 | -150.938 | -0.37 | +6.19 | +12.24 |

The Madelung potentials are Ewald sums over point charges at the other nuclei. A higher one binds electrons more tightly, but it leaves out the atom's own charge and the shapes of its neighbours, so it need not follow small shifts. Their energy, E = ½ Σ qV, is -2.02 eV per atom with the Bader charges and -7.18 with the nominal ones.

## Thermal expansion and heat capacity of polymorph S1

The phonons here are calculated in the learned interatomic potential that was used for the structure search.

A harmonic crystal doesn't expand. A real one does because its frequencies change with strain, so that straining it can lower the phonons' free energy at the cost of some elastic energy. Two routes are taken. The first expands to first order about the static structure, which gives every direction. The second finds the least of the free energy over several volumes, which also gives the bulk modulus against temperature, but it keeps the static shape of the cell at each volume. Neither includes the change of frequency that the phonons' own amplitudes bring.

### Polymorph S1

The structure (P2_1, 30 atoms) was taken from DFT and relaxed again in the learned potential, since phonons need a structure at rest in the forces that are used. Its volume went from 22.110 to 22.883 Å³ per atom, a change of 3.5%, and the furthest that an atom moved within the cell was 0.451 Å. The conventional cell is then a = 6.806, b = 13.786 and c = 7.333 Å, with α = 90.0°, β = 93.9° and γ = 90.0°.

The force constants come from moving each of the 30 atoms of the primitive cell by ±0.02 Å along three axes, in a supercell of 240 atoms whose shortest repeat is 19.3 Å. On a mesh of 10×10×6 wave vectors, which avoids Γ, the frequencies reach 11.42 THz and average 4.21 THz. The lowest is 0.04 THz, so none is imaginary.

The mesh's modes are spread as follows, per atom of the crystal. Each mode is divided among the elements by their shares of its kinetic energy.

| Frequency (THz) | All | Na | Cl | Cu | Te |
| --- | --- | --- | --- | --- | --- |
| 0.00 to 0.38 | 0.0072 | 0.0004 | 0.0028 | 0.0026 | 0.0014 |
| 0.38 to 0.76 | 0.0531 | 0.0023 | 0.0209 | 0.0194 | 0.0106 |
| 0.76 to 1.14 | 0.1762 | 0.0061 | 0.0630 | 0.0838 | 0.0233 |
| 1.14 to 1.52 | 0.2556 | 0.0068 | 0.0788 | 0.1533 | 0.0166 |
| 1.52 to 1.90 | 0.2590 | 0.0124 | 0.0831 | 0.1457 | 0.0178 |
| 1.90 to 2.28 | 0.1833 | 0.0175 | 0.0695 | 0.0883 | 0.0080 |
| 2.28 to 2.66 | 0.1740 | 0.0276 | 0.0802 | 0.0528 | 0.0134 |
| 2.66 to 3.04 | 0.1559 | 0.0302 | 0.0858 | 0.0296 | 0.0103 |
| 3.04 to 3.43 | 0.1352 | 0.0284 | 0.0760 | 0.0207 | 0.0102 |
| 3.43 to 3.81 | 0.0942 | 0.0373 | 0.0462 | 0.0072 | 0.0035 |
| 3.81 to 4.19 | 0.0996 | 0.0307 | 0.0562 | 0.0075 | 0.0052 |
| 4.19 to 4.57 | 0.1444 | 0.0654 | 0.0617 | 0.0108 | 0.0065 |
| 4.57 to 4.95 | 0.1278 | 0.0340 | 0.0644 | 0.0164 | 0.0130 |
| 4.95 to 5.33 | 0.1467 | 0.0312 | 0.0692 | 0.0245 | 0.0219 |
| 5.33 to 5.71 | 0.1211 | 0.0261 | 0.0717 | 0.0171 | 0.0063 |
| 5.71 to 6.09 | 0.1298 | 0.0195 | 0.0901 | 0.0125 | 0.0076 |
| 6.09 to 6.47 | 0.1287 | 0.0119 | 0.0960 | 0.0180 | 0.0027 |
| 6.47 to 6.85 | 0.0949 | 0.0051 | 0.0753 | 0.0118 | 0.0027 |
| 6.85 to 7.23 | 0.1078 | 0.0035 | 0.0881 | 0.0149 | 0.0013 |
| 7.23 to 7.61 | 0.0586 | 0.0013 | 0.0536 | 0.0017 | 0.0019 |
| 7.61 to 7.99 | 0.0523 | 0.0006 | 0.0470 | 0.0009 | 0.0038 |
| 7.99 to 8.37 | 0.0289 | 0.0004 | 0.0250 | 0.0007 | 0.0028 |
| 8.37 to 8.75 | 0.1100 | 0.0009 | 0.0996 | 0.0048 | 0.0047 |
| 8.75 to 9.13 | 0.0891 | 0.0004 | 0.0622 | 0.0222 | 0.0043 |
| 11.04 to 11.42 | 0.0667 | 0.0000 | 0.0337 | 0.0329 | 0.0000 |

#### Heat capacity and entropy

With x = hν/kT, a mode adds k·x²eˣ/(eˣ − 1)² to the heat capacity, k[x/(eˣ − 1) − ln(1 − e⁻ˣ)] to the entropy, and hν/2 + kT ln(1 − e⁻ˣ) to the free energy. These are averaged over the mesh, and given per atom. The mean square frequency is 24.47 THz², which corresponds to a Debye temperature of (h/k)·√(5⟨ν²⟩/3) = 306 K.

| T (K) | Free energy (meV) | Energy (meV) | Entropy (k) | Cv (k) | Cv (J/(g K)) |
| --- | --- | --- | --- | --- | --- |
| 0 | 26.13 | 26.13 | 0.0000 | 0.0000 | 0.0000 |
| 30 | 25.78 | 26.87 | 0.4227 | 0.7408 | 0.1299 |
| 40 | 25.30 | 27.63 | 0.6755 | 1.0242 | 0.1796 |
| 50 | 24.61 | 28.62 | 0.9315 | 1.2743 | 0.2234 |
| 75 | 21.93 | 31.94 | 1.5484 | 1.7740 | 0.3110 |
| 100 | 17.98 | 36.16 | 2.1092 | 2.1185 | 0.3714 |
| 125 | 12.89 | 40.99 | 2.6085 | 2.3500 | 0.4120 |
| 150 | 6.78 | 46.23 | 3.0517 | 2.5072 | 0.4396 |
| 200 | −8.04 | 57.48 | 3.8017 | 2.6944 | 0.4724 |
| 250 | −25.78 | 69.32 | 4.4147 | 2.7945 | 0.4899 |
| 300 | −45.94 | 81.50 | 4.9299 | 2.8531 | 0.5002 |
| 350 | −68.16 | 93.88 | 5.3726 | 2.8901 | 0.5067 |
| 400 | −92.16 | 106.39 | 5.7603 | 2.9148 | 0.5110 |
| 450 | −117.74 | 118.99 | 6.1046 | 2.9321 | 0.5141 |
| 500 | −144.72 | 131.65 | 6.4143 | 2.9446 | 0.5162 |
| 600 | −202.38 | 157.10 | 6.9527 | 2.9611 | 0.5191 |
| 700 | −264.31 | 182.66 | 7.4100 | 2.9712 | 0.5209 |
| 800 | −329.92 | 208.30 | 7.8072 | 2.9778 | 0.5221 |
| 900 | −398.74 | 233.98 | 8.1582 | 2.9823 | 0.5229 |
| 1000 | −470.42 | 259.69 | 8.4726 | 2.9856 | 0.5234 |

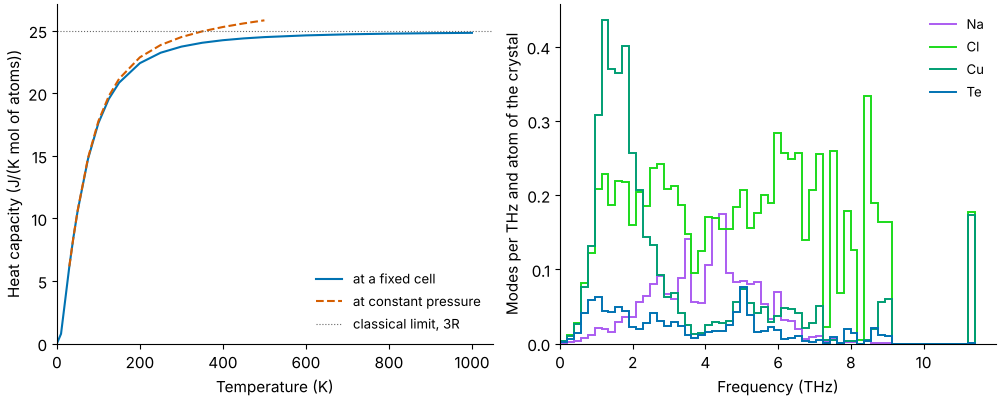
The lattice's heat capacity in S1 (left), and the density of the phonons from which it comes, divided among the elements by their shares of each mode's kinetic energy (right). The curve at constant pressure ends before the strain from warming passes 1.7% in the mean or 3% in one direction.

#### Stiffness

The cell was strained by ±0.6% in each of the six Voigt directions, with shears as engineering strains, and its atoms were relaxed each time. x, y and z are the Cartesian axes in which the conventional cell's unit vectors are a = (1.000, 0.000, 0.000), b = (0.000, 1.000, 0.000), c = (−0.068, 0.000, 0.998). Stresses are in GPa, and positive in tension.

| Strain | xx | yy | zz | yz | xz | xy | Energy (meV/atom) | Largest shift (Å) |
| --- | --- | --- | --- | --- | --- | --- | --- | --- |
| +xx | 0.235 | 0.109 | 0.105 | 0.000 | 0.011 | 0.000 | 0.102 | 0.017 |
| −xx | −0.240 | −0.116 | −0.112 | 0.000 | −0.009 | 0.000 | 0.103 | 0.019 |
| +yy | 0.110 | 0.210 | 0.082 | 0.000 | 0.014 | 0.000 | 0.092 | 0.024 |
| −yy | −0.115 | −0.218 | −0.087 | 0.000 | −0.015 | 0.000 | 0.095 | 0.023 |
| +zz | 0.107 | 0.083 | 0.164 | 0.000 | 0.006 | 0.000 | 0.071 | 0.018 |
| −zz | −0.111 | −0.087 | −0.175 | 0.000 | −0.005 | 0.000 | 0.074 | 0.017 |
| +yz | 0.000 | 0.000 | −0.001 | 0.041 | 0.001 | −0.002 | 0.018 | 0.012 |
| −yz | 0.000 | 0.000 | −0.001 | −0.041 | 0.001 | 0.002 | 0.018 | 0.012 |
| +xz | 0.010 | 0.013 | 0.006 | 0.000 | 0.050 | 0.000 | 0.023 | 0.013 |
| −xz | −0.010 | −0.014 | −0.006 | 0.000 | −0.049 | 0.000 | 0.021 | 0.015 |
| +xy | −0.001 | 0.000 | −0.001 | −0.002 | 0.000 | 0.035 | 0.015 | 0.014 |
| −xy | −0.001 | 0.000 | −0.001 | 0.002 | 0.000 | −0.035 | 0.015 | 0.014 |

Each column of the stiffness is the difference between two such stresses over 0.012. So C₁₁ = (0.235 − (−0.240))/0.012 = 39.6 GPa. Making the matrix symmetric and giving it the relaxed structure's symmetry changes no entry by more than 0.1 GPa.

| C (GPa) | xx | yy | zz | yz | xz | xy |
| --- | --- | --- | --- | --- | --- | --- |
| xx | 39.6 | 18.7 | 18.1 | 0.0 | 1.6 | 0.0 |
| yy | 18.7 | 35.7 | 14.1 | 0.0 | 2.3 | 0.0 |
| zz | 18.1 | 14.1 | 28.3 | 0.0 | 1.0 | 0.0 |
| yz | 0.0 | 0.0 | 0.0 | 6.9 | 0.0 | −0.4 |
| xz | 1.6 | 2.3 | 1.0 | 0.0 | 8.3 | 0.0 |
| xy | 0.0 | 0.0 | 0.0 | −0.4 | 0.0 | 5.8 |

Its least eigenvalue is 5.7 GPa, so it resists every strain. Its inverse is the compliance S, and one over the sum of S's upper left nine entries is the static bulk modulus under even pressure, 21.6 GPa.

#### Grüneisen parameters

The force constants were calculated again in each of the twelve strained cells. A mode with eigenvector e and angular frequency ω then has γᵢ = −⟨e|∂D/∂εᵢ|e⟩/(2ω²) = −∂ln ω/∂εᵢ, where D is the dynamical matrix, and its volume parameter is the mean of γ along x, y and z. The optical modes at Γ are these. Each tensor is given the relaxed structure's symmetry, since a supercell can have less. Modes within 0.005 THz share their mean. No separate long-range electric term is added to the phonons, so the splitting of longitudinal from transverse optical modes is missing at Γ and rough near it.

| Mode | THz | Mostly | γ xx | γ yy | γ zz | γ volume |
| --- | --- | --- | --- | --- | --- | --- |
| 4 | 0.63 | Cl 38% | −0.74 | 2.68 | 5.29 | 2.41 |
| 5 | 0.71 | Cl 43% | 1.63 | 3.77 | 4.31 | 3.24 |
| 6 | 1.01 | Cu 57% | −1.14 | 2.31 | 1.93 | 1.03 |
| 7 | 1.07 | Cu 56% | 0.28 | 1.11 | 0.90 | 0.76 |
| 8 | 1.09 | Cl 54% | 0.47 | 3.77 | 0.84 | 1.69 |
| 9 | 1.17 | Cu 53% | −1.38 | 0.56 | −1.12 | −0.65 |
| 10 | 1.23 | Cu 57% | 0.71 | 1.38 | 1.86 | 1.32 |
| 11 | 1.29 | Cu 63% | 0.04 | 0.33 | 0.31 | 0.23 |
| 12 | 1.30 | Cu 64% | −0.27 | −0.37 | 1.43 | 0.26 |
| 13 | 1.37 | Cu 53% | 0.43 | 0.67 | 0.56 | 0.55 |
| 14 | 1.38 | Cu 73% | −0.67 | 0.57 | −0.40 | −0.16 |
| 15 | 1.38 | Cu 68% | 0.23 | 0.41 | 0.01 | 0.22 |
| 16 | 1.58 | Cu 57% | −0.05 | 0.43 | 0.51 | 0.30 |
| 17 | 1.62 | Cu 60% | 0.64 | 1.99 | 1.72 | 1.45 |
| 18 | 1.64 | Cu 82% | 0.88 | 1.51 | 0.25 | 0.88 |
| 19 | 1.68 | Cu 56% | 0.64 | 1.17 | 0.07 | 0.63 |
| 20 | 1.77 | Cl 48% | 1.97 | 2.44 | 1.35 | 1.92 |
| 21 | 1.80 | Cu 51% | 0.38 | 0.77 | 1.32 | 0.82 |
| 22 | 1.85 | Cu 55% | 0.51 | 1.49 | 1.36 | 1.12 |
| 23 | 1.86 | Cu 70% | −0.01 | 0.63 | 0.22 | 0.28 |
| 24 | 1.97 | Cu 48% | 0.16 | −0.53 | 1.16 | 0.26 |
| 25 | 2.02 | Cu 71% | −0.23 | −0.21 | 0.04 | −0.13 |
| 26 | 2.13 | Cu 43% | −0.29 | 0.34 | 0.84 | 0.30 |
| 27 | 2.21 | Cu 49% | 0.43 | 0.69 | 0.77 | 0.63 |
| 28 | 2.35 | Cu 58% | 0.15 | 0.75 | 0.65 | 0.52 |
| 29 | 2.39 | Cl 35% | 1.14 | 1.08 | 1.69 | 1.30 |
| 30 | 2.39 | Cl 43% | 1.14 | 1.08 | 1.69 | 1.30 |
| 31 | 2.49 | Cl 47% | 0.76 | 0.78 | 0.99 | 0.84 |
| 32 | 2.64 | Cl 64% | 0.86 | 1.18 | 1.25 | 1.10 |
| 33 | 2.65 | Cl 45% | 0.86 | 1.18 | 1.25 | 1.10 |
| 34 | 2.65 | Cl 50% | 0.82 | 0.99 | 0.37 | 0.72 |
| 35 | 2.79 | Cl 47% | 0.46 | 0.48 | 0.98 | 0.64 |
| 36 | 2.83 | Cl 59% | 0.80 | 0.83 | 1.33 | 0.99 |
| 37 | 2.85 | Cl 51% | 0.00 | 0.35 | 0.64 | 0.33 |
| 38 | 3.06 | Cl 57% | 1.11 | 1.13 | 1.93 | 1.39 |
| 39 | 3.14 | Cl 77% | 0.30 | 0.70 | 1.91 | 0.97 |
| 40 | 3.21 | Cl 60% | 0.85 | 0.67 | 0.70 | 0.74 |
| 41 | 3.30 | Cl 52% | 1.18 | 1.44 | 1.45 | 1.36 |
| 42 | 3.43 | Cl 37% | 0.99 | 1.45 | 1.22 | 1.22 |
| 43 | 3.46 | Na 50% | 1.10 | 2.75 | 2.08 | 1.97 |
| 44 | 3.66 | Na 51% | 1.82 | 2.76 | 2.20 | 2.26 |
| 45 | 3.73 | Cl 61% | 1.49 | 1.89 | 1.38 | 1.59 |
| 46 | 3.78 | Cl 67% | 3.08 | 2.17 | 2.82 | 2.69 |
| 47 | 3.97 | Na 45% | 2.09 | 2.30 | 1.47 | 1.95 |
| 48 | 4.19 | Cl 56% | 2.10 | 2.57 | 1.82 | 2.16 |
| 49 | 4.27 | Cl 42% | 1.90 | 2.64 | 1.38 | 1.97 |
| 50 | 4.29 | Cl 48% | 3.05 | 2.17 | 1.92 | 2.38 |
| 51 | 4.36 | Cl 56% | 2.28 | 2.53 | 1.25 | 2.02 |
| 52 | 4.56 | Na 52% | 2.84 | 2.76 | 1.57 | 2.39 |
| 53 | 4.65 | Cl 47% | 3.01 | 2.16 | 1.61 | 2.26 |
| 54 | 4.83 | Na 38% | 1.84 | 1.70 | 1.27 | 1.61 |
| 55 | 4.84 | Cl 40% | 1.84 | 1.70 | 1.27 | 1.61 |
| 56 | 4.88 | Cl 57% | 2.85 | 2.09 | 1.37 | 2.10 |
| 57 | 5.02 | Cu 41% | 1.76 | 1.29 | 1.09 | 1.38 |
| 58 | 5.07 | Cl 45% | 1.75 | 1.99 | 1.50 | 1.75 |
| 59 | 5.09 | Cl 40% | 1.48 | 1.43 | 0.87 | 1.26 |
| 60 | 5.16 | Cl 53% | 2.39 | 1.63 | 2.09 | 2.04 |
| 61 | 5.19 | Cl 59% | 2.13 | 1.37 | 1.83 | 1.78 |
| 62 | 5.37 | Cl 55% | 2.10 | 1.91 | 1.46 | 1.83 |
| 63 | 5.50 | Cl 76% | 2.53 | 1.08 | 1.43 | 1.68 |
| 64 | 5.65 | Cl 65% | 1.51 | 0.95 | 0.89 | 1.12 |
| 65 | 5.75 | Cl 68% | 2.79 | 1.93 | 1.63 | 2.12 |
| 66 | 5.83 | Cl 70% | 2.32 | 1.45 | 1.44 | 1.74 |
| 67 | 5.87 | Cl 72% | 2.04 | 1.05 | 1.19 | 1.43 |
| 68 | 5.97 | Cl 70% | 1.82 | 1.28 | 1.35 | 1.49 |
| 69 | 6.16 | Cl 76% | 1.25 | 1.28 | 0.92 | 1.15 |
| 70 | 6.25 | Cl 79% | 1.40 | 1.23 | 1.01 | 1.21 |
| 71 | 6.26 | Cl 68% | 1.87 | 1.54 | 2.10 | 1.84 |
| 72 | 6.28 | Cl 68% | 2.02 | 1.59 | 2.09 | 1.90 |
| 73 | 6.51 | Cl 83% | 0.95 | 0.86 | 0.54 | 0.78 |
| 74 | 6.53 | Cl 78% | 1.29 | 1.22 | 1.13 | 1.21 |
| 75 | 6.82 | Cl 84% | 0.99 | 0.41 | 0.54 | 0.65 |
| 76 | 6.94 | Cl 83% | 1.25 | 0.86 | 0.69 | 0.93 |
| 77 | 7.15 | Cl 79% | 1.90 | 1.25 | 1.46 | 1.54 |
| 78 | 7.21 | Cl 83% | 1.58 | 1.28 | 1.15 | 1.33 |
| 79 | 7.48 | Cl 92% | 0.47 | 0.68 | 0.60 | 0.58 |
| 80 | 7.61 | Cl 98% | 0.45 | 0.65 | 0.56 | 0.55 |
| 81 | 7.85 | Cl 90% | 0.58 | 0.08 | 0.40 | 0.35 |
| 82 | 8.10 | Cl 88% | 0.51 | 0.03 | 0.43 | 0.32 |
| 83 | 8.51 | Cl 95% | 0.57 | 0.33 | 0.39 | 0.43 |
| 84 | 8.54 | Cl 98% | 0.63 | 0.40 | 0.46 | 0.49 |
| 85 | 8.60 | Cl 86% | 0.14 | 0.17 | 0.23 | 0.18 |
| 86 | 8.81 | Cl 67% | 0.28 | 0.68 | 0.63 | 0.53 |
| 87 | 8.92 | Cl 65% | 0.27 | 0.86 | 0.77 | 0.64 |
| 88 | 9.10 | Cl 72% | 0.21 | 0.30 | 0.34 | 0.28 |
| 89 | 11.30 | Cl 50% | 0.39 | 0.02 | 0.09 | 0.17 |
| 90 | 11.31 | Cl 50% | 0.39 | 0.01 | 0.09 | 0.16 |

Over the whole mesh, with the branches numbered by frequency at each wave vector:

| Branch | Range (THz) | Mean γ | Its standard deviation | Heat capacity at 300 K (k) | Mostly |
| --- | --- | --- | --- | --- | --- |
| 1 | 0.04 to 0.85 | 0.90 | 1.18 | 0.986 | Cl 39% |
| 2 | 0.16 to 0.92 | 0.75 | 0.70 | 0.999 | Cl 39% |
| 3 | 0.33 to 1.00 | 1.18 | 0.59 | 0.999 | Cu 41% |
| 4 | 0.57 to 1.02 | 0.96 | 0.64 | 0.998 | Cu 43% |
| 5 | 0.68 to 1.09 | 0.78 | 0.76 | 0.998 | Cu 49% |
| 6 | 0.93 to 1.14 | 0.73 | 0.48 | 0.998 | Cu 52% |
| 7 | 1.04 to 1.19 | 0.63 | 0.42 | 0.997 | Cu 56% |
| 8 | 1.07 to 1.23 | 0.59 | 0.39 | 0.997 | Cu 57% |
| 9 | 1.14 to 1.28 | 0.50 | 0.35 | 0.997 | Cu 59% |
| 10 | 1.19 to 1.32 | 0.47 | 0.30 | 0.997 | Cu 59% |
| 11 | 1.23 to 1.36 | 0.55 | 0.32 | 0.996 | Cu 59% |
| 12 | 1.28 to 1.40 | 0.47 | 0.33 | 0.996 | Cu 63% |
| 13 | 1.34 to 1.45 | 0.59 | 0.39 | 0.996 | Cu 63% |
| 14 | 1.36 to 1.49 | 0.76 | 0.38 | 0.996 | Cu 59% |
| 15 | 1.39 to 1.56 | 0.75 | 0.36 | 0.995 | Cu 53% |
| 16 | 1.49 to 1.63 | 0.87 | 0.33 | 0.995 | Cu 53% |
| 17 | 1.56 to 1.68 | 0.94 | 0.25 | 0.994 | Cu 57% |
| 18 | 1.59 to 1.70 | 0.96 | 0.25 | 0.994 | Cu 57% |
| 19 | 1.66 to 1.77 | 0.91 | 0.25 | 0.994 | Cu 56% |
| 20 | 1.68 to 1.81 | 0.74 | 0.30 | 0.993 | Cu 59% |
| 21 | 1.76 to 1.87 | 0.68 | 0.41 | 0.993 | Cu 59% |
| 22 | 1.79 to 1.89 | 0.78 | 0.34 | 0.993 | Cu 56% |
| 23 | 1.84 to 1.96 | 0.73 | 0.34 | 0.992 | Cu 56% |
| 24 | 1.91 to 2.00 | 0.59 | 0.26 | 0.992 | Cu 57% |
| 25 | 1.98 to 2.10 | 0.83 | 0.35 | 0.991 | Cu 52% |
| 26 | 2.04 to 2.21 | 0.74 | 0.25 | 0.990 | Cu 44% |
| 27 | 2.11 to 2.28 | 0.76 | 0.19 | 0.990 | Cl 45% |
| 28 | 2.18 to 2.33 | 0.80 | 0.18 | 0.989 | Cu 42% |
| 29 | 2.23 to 2.42 | 0.92 | 0.15 | 0.988 | Cl 41% |
| 30 | 2.27 to 2.48 | 0.95 | 0.18 | 0.988 | Cl 44% |
| 31 | 2.41 to 2.60 | 0.88 | 0.18 | 0.987 | Cl 46% |
| 32 | 2.46 to 2.63 | 0.90 | 0.15 | 0.986 | Cl 47% |
| 33 | 2.54 to 2.70 | 0.82 | 0.16 | 0.985 | Cl 51% |
| 34 | 2.61 to 2.73 | 0.83 | 0.17 | 0.985 | Cl 50% |
| 35 | 2.69 to 2.81 | 0.89 | 0.19 | 0.984 | Cl 52% |
| 36 | 2.73 to 2.91 | 0.80 | 0.17 | 0.983 | Cl 56% |
| 37 | 2.83 to 3.00 | 0.88 | 0.22 | 0.982 | Cl 58% |
| 38 | 2.93 to 3.08 | 1.04 | 0.17 | 0.981 | Cl 57% |
| 39 | 3.03 to 3.21 | 0.94 | 0.10 | 0.980 | Cl 58% |
| 40 | 3.07 to 3.24 | 1.00 | 0.15 | 0.979 | Cl 57% |
| 41 | 3.22 to 3.46 | 1.03 | 0.14 | 0.977 | Cl 55% |
| 42 | 3.28 to 3.49 | 1.13 | 0.18 | 0.976 | Cl 55% |
| 43 | 3.37 to 3.61 | 1.75 | 0.27 | 0.974 | Cl 46% |
| 44 | 3.43 to 3.69 | 1.84 | 0.15 | 0.973 | Cl 45% |
| 45 | 3.66 to 3.87 | 2.03 | 0.14 | 0.970 | Cl 57% |
| 46 | 3.79 to 4.02 | 2.04 | 0.17 | 0.969 | Cl 61% |
| 47 | 3.99 to 4.17 | 2.21 | 0.14 | 0.965 | Cl 54% |
| 48 | 4.11 to 4.24 | 2.17 | 0.09 | 0.964 | Cl 53% |
| 49 | 4.21 to 4.38 | 2.21 | 0.09 | 0.962 | Cl 44% |
| 50 | 4.23 to 4.41 | 2.21 | 0.10 | 0.961 | Na 46% |
| 51 | 4.35 to 4.52 | 2.15 | 0.13 | 0.959 | Na 47% |
| 52 | 4.41 to 4.56 | 2.30 | 0.25 | 0.958 | Na 47% |
| 53 | 4.52 to 4.74 | 2.15 | 0.14 | 0.956 | Cl 49% |
| 54 | 4.60 to 4.83 | 1.93 | 0.15 | 0.954 | Cl 51% |
| 55 | 4.77 to 4.91 | 1.89 | 0.12 | 0.951 | Cl 51% |
| 56 | 4.85 to 4.99 | 1.78 | 0.13 | 0.950 | Cl 51% |
| 57 | 4.92 to 5.09 | 1.58 | 0.16 | 0.948 | Cl 43% |
| 58 | 4.98 to 5.12 | 1.65 | 0.17 | 0.947 | Cl 47% |
| 59 | 5.04 to 5.26 | 1.73 | 0.19 | 0.946 | Cl 52% |
| 60 | 5.15 to 5.36 | 1.69 | 0.14 | 0.944 | Cl 48% |
| 61 | 5.23 to 5.44 | 1.97 | 0.17 | 0.941 | Cl 48% |
| 62 | 5.30 to 5.50 | 1.82 | 0.16 | 0.940 | Cl 58% |
| 63 | 5.49 to 5.62 | 1.63 | 0.13 | 0.937 | Cl 63% |
| 64 | 5.57 to 5.70 | 1.52 | 0.17 | 0.935 | Cl 62% |
| 65 | 5.71 to 5.94 | 1.39 | 0.15 | 0.931 | Cl 70% |
| 66 | 5.78 to 5.98 | 1.48 | 0.11 | 0.929 | Cl 68% |
| 67 | 5.85 to 6.05 | 1.71 | 0.14 | 0.927 | Cl 70% |
| 68 | 5.91 to 6.16 | 1.71 | 0.16 | 0.926 | Cl 70% |
| 69 | 6.13 to 6.28 | 1.41 | 0.11 | 0.922 | Cl 76% |
| 70 | 6.17 to 6.35 | 1.48 | 0.12 | 0.921 | Cl 75% |
| 71 | 6.25 to 6.47 | 1.39 | 0.24 | 0.918 | Cl 74% |
| 72 | 6.27 to 6.52 | 1.42 | 0.21 | 0.917 | Cl 75% |
| 73 | 6.50 to 6.68 | 1.11 | 0.11 | 0.912 | Cl 78% |
| 74 | 6.53 to 6.70 | 1.14 | 0.09 | 0.911 | Cl 78% |
| 75 | 6.78 to 6.89 | 0.81 | 0.13 | 0.906 | Cl 84% |
| 76 | 6.84 to 6.96 | 0.97 | 0.11 | 0.904 | Cl 85% |
| 77 | 7.13 to 7.23 | 1.22 | 0.16 | 0.897 | Cl 79% |
| 78 | 7.17 to 7.25 | 1.23 | 0.13 | 0.896 | Cl 79% |
| 79 | 7.45 to 7.60 | 0.58 | 0.03 | 0.887 | Cl 92% |
| 80 | 7.57 to 7.64 | 0.63 | 0.05 | 0.885 | Cl 95% |
| 81 | 7.84 to 8.00 | 0.34 | 0.02 | 0.877 | Cl 88% |
| 82 | 7.93 to 8.16 | 0.32 | 0.03 | 0.873 | Cl 86% |
| 83 | 8.36 to 8.52 | 0.40 | 0.03 | 0.861 | Cl 96% |
| 84 | 8.40 to 8.54 | 0.43 | 0.03 | 0.860 | Cl 97% |
| 85 | 8.60 to 8.74 | 0.21 | 0.04 | 0.854 | Cl 83% |
| 86 | 8.72 to 8.85 | 0.32 | 0.11 | 0.851 | Cl 77% |
| 87 | 8.92 to 8.99 | 0.58 | 0.06 | 0.846 | Cl 66% |
| 88 | 8.93 to 9.10 | 0.45 | 0.09 | 0.844 | Cl 70% |
| 89 | 11.30 to 11.41 | 0.18 | 0.01 | 0.765 | Cl 51% |
| 90 | 11.31 to 11.42 | 0.18 | 0.01 | 0.765 | Cl 51% |

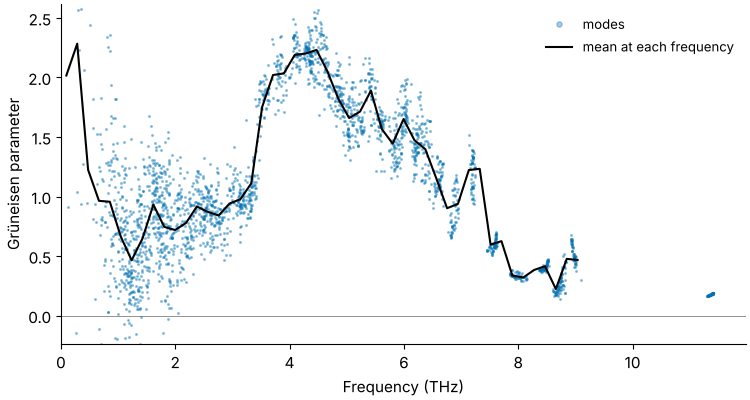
The volume Grüneisen parameters of 2,500 modes of S1 picked at random from the mesh, of which 12 lie outside the plot. A positive one softens as the crystal swells. Modes with a negative one hold 1.2% of the heat capacity at 300 K.

#### Expansion to first order

Warming at a fixed cell builds up a thermal pressure, positive in compression, whose slope with temperature is Σ c·γᵢ/V over the modes, where c is a mode's heat capacity. Letting the cell yield turns that into α = S·Σ c·γ/V. At 300 K, Cv = 2.8531 k per atom and V = 22.883 Å³ per atom, so Cv/V = 1.7214 MPa/K.

| Direction | γ, weighted by heat capacity | Thermal pressure's slope (MPa/K) | α (10⁻⁶/K) |
| --- | --- | --- | --- |
| xx | 0.963 | 1.658 | 0.52 |
| yy | 1.174 | 2.022 | 35.79 |
| zz | 1.188 | 2.045 | 54.76 |
| yz | 0.000 | 0.000 | 0.00 |
| xz | 0.003 | 0.006 | −15.82 |
| xy | 0.000 | 0.000 | 0.00 |

The first three add up to a volume coefficient of 91.1×10⁻⁶/K, and the shears are engineering strains. The tensor's principal values are −0.6, 35.8, 55.9×10⁻⁶/K. Zero-point motion alone swells the static cell by 0.90% in volume. The heat capacity at constant pressure adds T·V·α·C·α, which is 0.0920 k per atom at 300 K.

| T (K) | γ = αBV/Cv | α along a (10⁻⁶/K) | along b | along c | α volume | Volume over the static one (%) | Cp (J/(K mol of atoms)) |
| --- | --- | --- | --- | --- | --- | --- | --- |
| 30 | 1.048 | −13.28 | 12.13 | 23.71 | 21.64 | 0.926 | 6.167 |
| 40 | 1.081 | −14.02 | 15.90 | 30.01 | 30.86 | 0.952 | 8.533 |
| 50 | 1.117 | −13.31 | 19.25 | 34.83 | 39.69 | 0.988 | 10.627 |
| 75 | 1.164 | −9.65 | 25.48 | 42.83 | 57.58 | 1.111 | 14.835 |
| 100 | 1.172 | −6.42 | 29.25 | 47.44 | 69.24 | 1.270 | 17.769 |
| 125 | 1.169 | −4.20 | 31.52 | 50.23 | 76.59 | 1.453 | 19.771 |
| 150 | 1.164 | −2.70 | 32.95 | 52.00 | 81.33 | 1.651 | 21.157 |
| 200 | 1.154 | −0.94 | 34.54 | 53.99 | 86.72 | 2.073 | 22.868 |
| 250 | 1.149 | −0.02 | 35.34 | 55.01 | 89.49 | 2.514 | 23.852 |
| 300 | 1.145 | 0.51 | 35.79 | 55.59 | 91.07 | 2.966 | 24.488 |
| 350 | 1.143 | 0.85 | 36.07 | 55.95 | 92.05 | 3.424 | 24.941 |
| 400 | 1.141 | 1.07 | 36.25 | 56.18 | 92.71 | 3.886 | 25.290 |
| 450 | 1.140 | 1.22 | 36.38 | 56.35 | 93.16 | 4.350 | 25.577 |
| 500 | 1.139 | 1.33 | 36.47 | 56.47 | 93.48 | 4.817 | 25.823 |

Under 30 K the mesh is too coarse for the few modes that count. By 600 K the strain from warming has passed 1.7% in the mean or 3% in one direction, and a theory of first order gives no value.

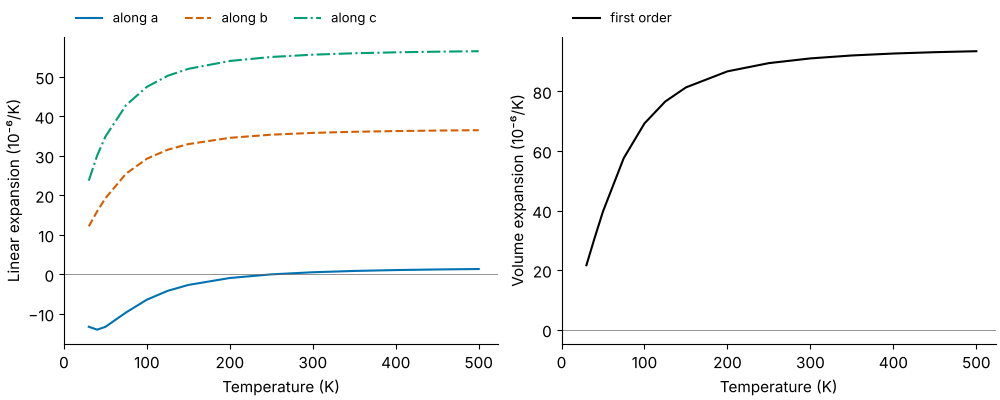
The coefficients of thermal expansion of S1, along the conventional cell's axes to first order (left) and of its volume (right). The first-order curves end before the strain from warming passes 1.7% in the mean or 3% in one direction.

#### The quasi-harmonic approximation over volume

At each of these volumes the cell's shape and the atoms were relaxed in the static potential, and the phonons were calculated again. Energies are in meV per atom, the static one being measured from the static minimum.

| Change (%) | Volume (Å³/atom) | Static energy | Static pressure (GPa) | Lowest mode (THz) | Mean (THz) | Phonons' free energy at 0 K | 300 K | 600 K | 900 K | In the fit |
| --- | --- | --- | --- | --- | --- | --- | --- | --- | --- | --- |
| −3.5 | 22.082 | 2.04 | 0.849 | 0.08 | 4.379 | 27.17 | −42.61 | −195.92 | −389.12 | no |
| −2.0 | 22.426 | 0.65 | 0.462 | 0.06 | 4.304 | 26.70 | −44.12 | −198.85 | −393.46 | no |
| −1.0 | 22.654 | 0.16 | 0.223 | 0.05 | 4.258 | 26.42 | −45.02 | −200.59 | −396.06 | no |
| 0.0 | 22.883 | 0.00 | 0.000 | 0.04 | 4.212 | 26.13 | −45.95 | −202.38 | −398.74 | no |
| 1.0 | 23.112 | 0.15 | −0.209 | 0.03i | 4.168 | 25.86 | −46.88 | −204.21 | −401.46 | no |
| 2.0 | 23.341 | 0.59 | −0.404 | 0.03i | 4.125 | 25.59 | −47.80 | −205.98 | −404.10 | no |
| 3.5 | 23.684 | 1.75 | −0.673 | 0.06i | 4.062 | 25.20 | −49.14 | −208.59 | −408.00 | no |
| 5.0 | 24.027 | 3.45 | −0.914 | 0.08i | 4.002 | 24.83 | −50.50 | −211.25 | −411.97 | no |
| 7.0 | 24.485 | 6.47 | −1.190 | 0.10i | 3.930 | 24.38 | −52.05 | −214.25 | −416.42 | no |
| 9.5 | 25.057 | 11.18 | −1.419 | 0.12i | 3.865 | 23.97 | −53.54 | −217.15 | −420.74 | no |

Modes that are imaginary or under 0.1 THz are left out of the sums, and take their entropy with them. So the fit uses the longest run of volumes round the static one in which a real lowest mode keeps a third of its frequency, the share that is left out changes by under 0.05%, the cell relaxed, and the results lie on smooth curves.

Fewer than five volumes remain, or the least free energy lies outside them even at 0 K, so this route gives no value.

#### Error bars

A repeat of S1 in a supercell of 120 atoms had 0.33% of its interpolated modes imaginary beyond 0.3i THz, so it gives no value, and the results are sensitive to those settings.

The potential was tested against r²SCAN+rVV10 in a cell of 30 atoms of S1, at rest and with every atom moved at random by about 0.06 Å along each axis, one way and then the opposite way. The part of the forces that changes sign is harmonic, and the part that keeps its sign is anharmonic.

| Part | DFT's rms force (eV/Å) | The potential's over DFT's, by least squares | Rms miss |
| --- | --- | --- | --- |
| Harmonic | 0.4155 | 1.05 | 8% |
| Anharmonic | 0.1021 | 1.01 | 6% |

Scaling each set of constants to match DFT gives a further row. The expansion goes as the cubic constants over the square of the harmonic ones, γ as their plain ratio, B as the harmonic ones, and the entropy as −1.5R times their logarithm.

| Value | Source | Arithmetic | Change |
| --- | --- | --- | --- |
| Volume expansion, first order (10⁻⁶/K) | the potential against DFT | 91.07 × (1.05²/1.01 − 1) | 8.34 |
| Grüneisen parameter, αBV/Cv | the potential against DFT | 1.14 × (1.05/1.01 − 1) | 0.05 |
| Cp (J/(K mol of atoms)) | the expansion's bar | 2 × 8.34/92.30 × 0.77, which is Cp − Cv; 92.30 is the sum of the principal expansions without their signs | 0.14 |
| Vibrational entropy (J/(K mol of atoms)) | the potential against DFT | 1.5R × ln 1.05 | 0.61 |
| Static bulk modulus (GPa) | the potential against DFT | 21.64 × (1/1.05 − 1) | −1.03 |

A value's bar is the root of the sum of the squares of its changes, and at least one in the last place that is printed.

### The polymorph's values

| At 300 K | Value | Error bar | The bar covers |
| --- | --- | --- | --- |
| Volume expansion, first order (10⁻⁶/K) | 91.1 | ±8.3 | the potential against DFT |
| Grüneisen parameter, αBV/Cv | 1.14 | ±0.05 | the potential against DFT |
| Cp (J/(K mol of atoms)) | 24.49 | ±0.14 | the expansion's bar |
| Vibrational entropy (J/(K mol of atoms)) | 40.99 | ±0.61 | the potential against DFT |
| Static bulk modulus (GPa) | 21.6 | ±1.0 | the potential against DFT |
| Cp (J/(g K)) | 0.516 | ±0.003 | the expansion's bar |
| Debye temperature of the hot limit, from the mean square frequency (K) | 306 | not calculated | nothing |

The linear expansion of S1 at 300 K, to first order and in 10⁻⁶/K, is:

| Run | Along a | Along b | Along c | Least principal value | Middle | Greatest |
| --- | --- | --- | --- | --- | --- | --- |
| Main | 0.5 | 35.8 | 55.6 | −0.6 | 35.8 | 55.9 |

As a test, six supercells were drawn from the harmonic phonons' own distribution of displacements, with zero-point motion. This is the rms force that the harmonic constants miss in them, as a share of the whole, at the first of 100, 300 and 600 K where it passes 40%. A large share need not shift an element's mean frequency much.

| T (K) | All atoms of S1 | Na | Cl | Cu | Te |
| --- | --- | --- | --- | --- | --- |
| 300 | 50% | 56% | 47% | 57% | 32% |

No bar covers anharmonicity beyond the quasi-harmonic level or the functional's error. The test against DFT enters only as overall ratios of the forces in a fixed cell, and strains nothing, so the potential's error can be far over these bars, most of all in the bulk modulus. A repeat of S1 in a supercell of 120 atoms had 0.33% of its interpolated modes imaginary beyond 0.3i THz, so it gives no value, and the results are sensitive to those settings. For S1 the route over volume gave too little to compare with, so the expansion's bar lacks the two theories' difference, which may be its largest part. For these phonons DFT's structure of S1 was relaxed afresh in the learned potential, which changed it by 3.5% in volume and up to 0.45 Å in an atom's place. The phonons are those of the result, which can differ from the search's structure too. In S1 50% of the rms force at 300 K isn't harmonic, so its values at that temperature and above are rough. No separate long-range electric term is added to the phonons, so the splitting of longitudinal from transverse optical modes is missing at Γ and rough near it. Values above room temperature assume that the phase survives.

## Thermal conductivity of the lattice of polymorph S1

The phonons here are calculated in the learned interatomic potential that was used for the structure search.

Phonons carry heat in two ways. Each mode travels as a particle until it is scattered, which gives κ = Σ c·v·v·τ/V from its heat capacity c, group velocity v and lifetime τ. Where branches lie closer together than their widths, heat also passes between them like a wave. That second part, the coherence, comes from the terms of the Green–Kubo formula that join two different branches at one wave vector, each weighted by a Lorentzian of their difference in frequency with the sum of their widths. It is negligible in simple crystals, but its share grows with temperature, and it can dominate in large or soft cells. Both need the modes' widths, and so the cubic part of the energy.

### Polymorph S1

The structure (30 atoms in the primitive cell) is at rest in the potential, and its harmonic constants come from a supercell of 240 atoms.

#### How anharmonic it is

Six supercells were drawn at each temperature from the harmonic phonons' own distribution of displacements, with zero-point motion and without modes under 0.3 THz. The measure is the rms of the force that the harmonic constants miss, over the rms of the whole force. Perturbation theory is taken here to be rough where that passes 0.4.

| T (K) | All atoms | Na | Cl | Cu | Te |
| --- | --- | --- | --- | --- | --- |
| 100 | 0.281 | 0.322 | 0.269 | 0.320 | 0.222 |
| 300 | 0.497 | 0.559 | 0.472 | 0.571 | 0.324 |
| 600 | 0.658 | 0.701 | 0.626 | 0.731 | 0.440 |

#### Third-order force constants

Each atom of the primitive cell was moved by ±0.03 Å along each axis, together with each atom within 6.25 Å of it, in a supercell of 120 atoms. That took 47,304 supercells. From the force F on a third atom, Φ = −[F(+,+) − F(+,−) − F(−,+) + F(−,−)]/(4h²), where h is the step. The constants were kept for the 28,524 ordered sets of three atoms, the first in the primitive cell, that all lie within that range of one another. They should not depend on the order of the three, and averaging over the orders changed them by 1.68%. They should also sum to zero over any one atom, since moving the whole crystal costs nothing. The cut-off breaks that rule slightly, and restoring it changed them by 1.20%.

#### Widths

A mode decays into two others, or merges with one, at a rate given by the golden rule, and its width is that rate over 2π. The sum runs over a mesh of 196 wave vectors, of which 75 are distinct, with tetrahedra for the conservation of energy. Natural isotopes add a width that doesn't depend on temperature. Widths here are full widths in THz, and a lifetime is τ = 1/(2π × width). These are the optical modes at Γ. The rule fails for a mode that is wider than its frequency, and overstates the isotopes' width in a flat branch. No separate long-range electric term is added to the phonons, so the splitting of longitudinal from transverse optical modes is missing at Γ and rough near it.

| Mode | THz | Width at 100 K | 300 K | 600 K | From isotopes | Lifetime at 300 K (ps) |
| --- | --- | --- | --- | --- | --- | --- |
| 4 | 0.63 | 0.0453 | 0.1463 | 0.2950 | 0.0000 | 1.09 |
| 5 | 0.71 | 0.0686 | 0.2231 | 0.4499 | 0.0000 | 0.713 |
| 6 | 1.01 | 0.0864 | 0.2914 | 0.5908 | 0.0002 | 0.546 |
| 7 | 1.07 | 0.0170 | 0.0611 | 0.1246 | 0.0002 | 2.60 |
| 8 | 1.09 | 0.0522 | 0.1685 | 0.3397 | 0.0002 | 0.943 |
| 9 | 1.17 | 0.0551 | 0.1929 | 0.3929 | 0.0003 | 0.824 |
| 10 | 1.23 | 0.0277 | 0.0978 | 0.1992 | 0.0005 | 1.62 |
| 11 | 1.29 | 0.0315 | 0.1056 | 0.2139 | 0.0003 | 1.50 |
| 12 | 1.30 | 0.0507 | 0.1655 | 0.3341 | 0.0003 | 0.960 |
| 13 | 1.37 | 0.0347 | 0.1186 | 0.2408 | 0.0005 | 1.34 |
| 14 | 1.38 | 0.0441 | 0.1560 | 0.3181 | 0.0006 | 1.02 |
| 15 | 1.38 | 0.0368 | 0.1188 | 0.2396 | 0.0007 | 1.33 |
| 16 | 1.58 | 0.0675 | 0.2192 | 0.4424 | 0.0004 | 0.725 |
| 17 | 1.62 | 0.0666 | 0.2198 | 0.4442 | 0.0007 | 0.722 |
| 18 | 1.64 | 0.0496 | 0.1598 | 0.3223 | 0.0014 | 0.988 |
| 19 | 1.68 | 0.0686 | 0.2308 | 0.4677 | 0.0004 | 0.688 |
| 20 | 1.77 | 0.0745 | 0.2394 | 0.4826 | 0.0009 | 0.662 |
| 21 | 1.80 | 0.0385 | 0.1272 | 0.2573 | 0.0006 | 1.25 |
| 22 | 1.85 | 0.0851 | 0.2766 | 0.5583 | 0.0007 | 0.574 |
| 23 | 1.86 | 0.0467 | 0.1514 | 0.3055 | 0.0009 | 1.05 |
| 24 | 1.97 | 0.0506 | 0.1637 | 0.3303 | 0.0009 | 0.967 |
| 25 | 2.02 | 0.0576 | 0.1820 | 0.3663 | 0.0010 | 0.870 |
| 26 | 2.13 | 0.0769 | 0.2480 | 0.5005 | 0.0007 | 0.640 |
| 27 | 2.21 | 0.0551 | 0.1818 | 0.3679 | 0.0013 | 0.869 |
| 28 | 2.35 | 0.0788 | 0.2600 | 0.5264 | 0.0012 | 0.609 |
| 29 | 2.39 | 0.1588 | 0.5064 | 1.0207 | 0.0005 | 0.314 |
| 30 | 2.39 | 0.1259 | 0.3988 | 0.8031 | 0.0007 | 0.398 |
| 31 | 2.49 | 0.0630 | 0.2072 | 0.4190 | 0.0013 | 0.763 |
| 32 | 2.64 | 0.1107 | 0.3553 | 0.7160 | 0.0019 | 0.446 |
| 33 | 2.65 | 0.0944 | 0.3085 | 0.6232 | 0.0015 | 0.513 |
| 34 | 2.65 | 0.0861 | 0.2763 | 0.5568 | 0.0024 | 0.571 |
| 35 | 2.79 | 0.1423 | 0.4570 | 0.9214 | 0.0014 | 0.347 |
| 36 | 2.83 | 0.1165 | 0.3665 | 0.7373 | 0.0023 | 0.431 |
| 37 | 2.85 | 0.0924 | 0.2982 | 0.6019 | 0.0015 | 0.531 |
| 38 | 3.06 | 0.1283 | 0.4017 | 0.8078 | 0.0007 | 0.395 |
| 39 | 3.14 | 0.0969 | 0.2968 | 0.5953 | 0.0080 | 0.522 |
| 40 | 3.21 | 0.0843 | 0.2707 | 0.5457 | 0.0038 | 0.580 |
| 41 | 3.30 | 0.1501 | 0.4739 | 0.9535 | 0.0019 | 0.334 |
| 42 | 3.43 | 0.1315 | 0.4216 | 0.8500 | 0.0012 | 0.376 |
| 43 | 3.46 | 0.2553 | 0.7700 | 1.5416 | 0.0012 | 0.206 |
| 44 | 3.66 | 0.2880 | 0.8744 | 1.7520 | 0.0003 | 0.182 |
| 45 | 3.73 | 0.1240 | 0.3947 | 0.7953 | 0.0019 | 0.401 |
| 46 | 3.78 | 0.2424 | 0.7793 | 1.5723 | 0.0045 | 0.203 |
| 47 | 3.97 | 0.1928 | 0.6109 | 1.2297 | 0.0004 | 0.260 |
| 48 | 4.19 | 0.1838 | 0.5761 | 1.1584 | 0.0049 | 0.274 |
| 49 | 4.27 | 0.1774 | 0.5471 | 1.0987 | 0.0027 | 0.289 |
| 50 | 4.29 | 0.1745 | 0.5403 | 1.0858 | 0.0055 | 0.292 |
| 51 | 4.36 | 0.1899 | 0.6017 | 1.2115 | 0.0063 | 0.262 |
| 52 | 4.56 | 0.2356 | 0.7269 | 1.4600 | 0.0010 | 0.219 |
| 53 | 4.65 | 0.2665 | 0.8142 | 1.6333 | 0.0084 | 0.193 |
| 54 | 4.83 | 0.1963 | 0.6121 | 1.2307 | 0.0043 | 0.258 |
| 55 | 4.84 | 0.1446 | 0.4387 | 0.8793 | 0.0038 | 0.360 |
| 56 | 4.88 | 0.2885 | 0.9083 | 1.8277 | 0.0099 | 0.173 |
| 57 | 5.02 | 0.1357 | 0.4177 | 0.8386 | 0.0125 | 0.370 |
| 58 | 5.07 | 0.2320 | 0.6895 | 1.3791 | 0.0108 | 0.227 |
| 59 | 5.09 | 0.2129 | 0.6748 | 1.3586 | 0.0031 | 0.235 |
| 60 | 5.16 | 0.2177 | 0.6726 | 1.3509 | 0.0051 | 0.235 |
| 61 | 5.19 | 0.2370 | 0.7313 | 1.4684 | 0.0074 | 0.215 |
| 62 | 5.37 | 0.2971 | 0.8808 | 1.7613 | 0.0032 | 0.180 |
| 63 | 5.50 | 0.5861 | 1.8853 | 3.8010 | 0.0021 | 0.0843 |
| 64 | 5.65 | 0.2158 | 0.6654 | 1.3360 | 0.0041 | 0.238 |
| 65 | 5.75 | 0.3425 | 1.0338 | 2.0709 | 0.0026 | 0.154 |
| 66 | 5.83 | 0.3449 | 1.0338 | 2.0694 | 0.0085 | 0.153 |
| 67 | 5.87 | 0.3342 | 1.0213 | 2.0485 | 0.0114 | 0.154 |
| 68 | 5.97 | 0.3097 | 0.9079 | 1.8132 | 0.0091 | 0.174 |
| 69 | 6.16 | 0.2221 | 0.6572 | 1.3142 | 0.0313 | 0.231 |
| 70 | 6.25 | 0.2718 | 0.7937 | 1.5849 | 0.0213 | 0.195 |
| 71 | 6.26 | 0.3592 | 1.0355 | 2.0639 | 0.0114 | 0.152 |
| 72 | 6.28 | 0.3144 | 0.8953 | 1.7821 | 0.0153 | 0.175 |
| 73 | 6.51 | 0.3347 | 0.9928 | 1.9870 | 0.0047 | 0.160 |
| 74 | 6.53 | 0.3576 | 1.0209 | 2.0333 | 0.0152 | 0.154 |
| 75 | 6.82 | 0.5065 | 1.3999 | 2.7767 | 0.0769 | 0.108 |
| 76 | 6.94 | 0.7034 | 1.9285 | 3.8211 | 0.0833 | 0.0791 |
| 77 | 7.15 | 0.4246 | 1.1514 | 2.2787 | 0.0382 | 0.134 |
| 78 | 7.21 | 0.3550 | 0.9611 | 1.9017 | 0.1551 | 0.143 |
| 79 | 7.48 | 0.1726 | 0.4783 | 0.9494 | 0.0245 | 0.317 |
| 80 | 7.61 | 0.2134 | 0.5875 | 1.1648 | 0.2301 | 0.195 |
| 81 | 7.85 | 0.1729 | 0.4639 | 0.9170 | 0.0141 | 0.333 |
| 82 | 8.10 | 0.2079 | 0.5276 | 1.0359 | 0.0484 | 0.276 |
| 83 | 8.51 | 0.2470 | 0.6258 | 1.2281 | 0.1544 | 0.204 |
| 84 | 8.54 | 0.2400 | 0.6066 | 1.1903 | 0.0000 | 0.262 |
| 85 | 8.60 | 0.1591 | 0.3954 | 0.7743 | 0.0000 | 0.402 |
| 86 | 8.81 | 0.1999 | 0.4982 | 0.9754 | 0.0525 | 0.289 |
| 87 | 8.92 | 0.2384 | 0.5946 | 1.1640 | 0.0000 | 0.268 |
| 88 | 9.10 | 0.1917 | 0.4716 | 0.9217 | 0.0000 | 0.337 |
| 89 | 11.30 | 0.0272 | 0.0591 | 0.1133 | 0.0000 | 2.69 |
| 90 | 11.31 | 0.0348 | 0.0753 | 0.1443 | 0.2401 | 0.505 |

Over the whole mesh at 300 K, with the branches numbered by frequency and the means weighted by heat capacity:

| Branch | Mean THz | Heat capacity (kJ/(m³ K)) | Mean speed (km/s) | Mean width (THz) | Particle conductivity (mW/(m K)) |
| --- | --- | --- | --- | --- | --- |
| 1 | 0.60 | 19.8 | 0.978 | 0.0949 | 15.6 |
| 2 | 0.70 | 20.0 | 0.839 | 0.0887 | 17.6 |
| 3 | 0.83 | 20.0 | 0.649 | 0.1108 | 8.1 |
| 4 | 0.90 | 20.1 | 0.571 | 0.1078 | 7.4 |
| 5 | 1.00 | 20.1 | 0.422 | 0.1221 | 4.3 |
| 6 | 1.06 | 20.1 | 0.266 | 0.1332 | 0.7 |
| 7 | 1.12 | 20.1 | 0.314 | 0.1346 | 1.0 |
| 8 | 1.15 | 20.1 | 0.273 | 0.1297 | 0.8 |
| 9 | 1.22 | 20.0 | 0.246 | 0.1318 | 0.6 |
| 10 | 1.25 | 20.0 | 0.247 | 0.1343 | 0.6 |
| 11 | 1.30 | 20.0 | 0.215 | 0.1387 | 0.5 |
| 12 | 1.34 | 20.0 | 0.212 | 0.1393 | 0.4 |
| 13 | 1.40 | 20.0 | 0.191 | 0.1417 | 0.4 |
| 14 | 1.43 | 20.0 | 0.213 | 0.1365 | 0.5 |
| 15 | 1.51 | 20.0 | 0.255 | 0.1493 | 0.6 |
| 16 | 1.56 | 20.0 | 0.256 | 0.1581 | 0.5 |
| 17 | 1.63 | 20.0 | 0.189 | 0.1689 | 0.3 |
| 18 | 1.66 | 20.0 | 0.200 | 0.1763 | 0.3 |
| 19 | 1.71 | 20.0 | 0.199 | 0.1834 | 0.3 |
| 20 | 1.75 | 20.0 | 0.205 | 0.1743 | 0.3 |
| 21 | 1.81 | 20.0 | 0.215 | 0.1800 | 0.3 |
| 22 | 1.84 | 20.0 | 0.187 | 0.1914 | 0.2 |
| 23 | 1.90 | 20.0 | 0.237 | 0.1959 | 0.4 |
| 24 | 1.95 | 19.9 | 0.202 | 0.1962 | 0.3 |
| 25 | 2.05 | 19.9 | 0.215 | 0.2251 | 0.3 |
| 26 | 2.12 | 19.9 | 0.289 | 0.2422 | 0.5 |
| 27 | 2.20 | 19.9 | 0.254 | 0.2821 | 0.3 |
| 28 | 2.25 | 19.9 | 0.245 | 0.2979 | 0.3 |
| 29 | 2.33 | 19.9 | 0.312 | 0.3178 | 0.4 |
| 30 | 2.39 | 19.9 | 0.336 | 0.3266 | 0.5 |
| 31 | 2.49 | 19.8 | 0.265 | 0.3111 | 0.3 |
| 32 | 2.53 | 19.8 | 0.257 | 0.3147 | 0.3 |
| 33 | 2.63 | 19.8 | 0.276 | 0.3521 | 0.3 |
| 34 | 2.67 | 19.8 | 0.235 | 0.3564 | 0.2 |
| 35 | 2.76 | 19.8 | 0.285 | 0.3636 | 0.3 |
| 36 | 2.82 | 19.8 | 0.317 | 0.3738 | 0.3 |
| 37 | 2.92 | 19.7 | 0.349 | 0.4019 | 0.4 |
| 38 | 2.99 | 19.7 | 0.345 | 0.4279 | 0.4 |
| 39 | 3.12 | 19.7 | 0.241 | 0.3459 | 0.2 |
| 40 | 3.17 | 19.7 | 0.301 | 0.3545 | 0.3 |
| 41 | 3.31 | 19.6 | 0.328 | 0.4039 | 0.4 |
| 42 | 3.36 | 19.6 | 0.326 | 0.4323 | 0.3 |
| 43 | 3.50 | 19.6 | 0.319 | 0.6412 | 0.2 |
| 44 | 3.56 | 19.6 | 0.342 | 0.6825 | 0.2 |
| 45 | 3.78 | 19.5 | 0.336 | 0.5978 | 0.2 |
| 46 | 3.87 | 19.5 | 0.361 | 0.5825 | 0.3 |
| 47 | 4.09 | 19.4 | 0.282 | 0.6019 | 0.2 |
| 48 | 4.17 | 19.4 | 0.227 | 0.5998 | 0.1 |
| 49 | 4.29 | 19.3 | 0.266 | 0.6346 | 0.1 |
| 50 | 4.34 | 19.3 | 0.258 | 0.6272 | 0.1 |
| 51 | 4.42 | 19.3 | 0.311 | 0.6213 | 0.2 |
| 52 | 4.49 | 19.3 | 0.303 | 0.7176 | 0.2 |
| 53 | 4.62 | 19.2 | 0.284 | 0.7079 | 0.1 |
| 54 | 4.69 | 19.2 | 0.328 | 0.6224 | 0.2 |
| 55 | 4.84 | 19.1 | 0.253 | 0.6739 | 0.1 |
| 56 | 4.91 | 19.1 | 0.229 | 0.6790 | 0.1 |
| 57 | 5.01 | 19.1 | 0.266 | 0.5457 | 0.2 |
| 58 | 5.05 | 19.1 | 0.238 | 0.5766 | 0.1 |
| 59 | 5.14 | 19.0 | 0.271 | 0.7187 | 0.1 |
| 60 | 5.23 | 19.0 | 0.314 | 0.6668 | 0.2 |
| 61 | 5.35 | 18.9 | 0.285 | 0.8869 | 0.1 |
| 62 | 5.42 | 18.9 | 0.303 | 1.0516 | 0.1 |
| 63 | 5.56 | 18.8 | 0.255 | 1.2946 | 0.1 |
| 64 | 5.62 | 18.8 | 0.198 | 1.1412 | 0.0 |
| 65 | 5.83 | 18.7 | 0.283 | 0.7736 | 0.1 |
| 66 | 5.88 | 18.7 | 0.307 | 0.7747 | 0.1 |
| 67 | 5.99 | 18.6 | 0.262 | 0.8656 | 0.1 |
| 68 | 6.04 | 18.6 | 0.270 | 0.8582 | 0.1 |
| 69 | 6.19 | 18.5 | 0.240 | 0.9536 | 0.1 |
| 70 | 6.25 | 18.5 | 0.288 | 0.8721 | 0.1 |
| 71 | 6.36 | 18.5 | 0.303 | 0.9003 | 0.1 |
| 72 | 6.41 | 18.4 | 0.379 | 0.8602 | 0.2 |
| 73 | 6.59 | 18.3 | 0.278 | 0.9724 | 0.1 |
| 74 | 6.63 | 18.3 | 0.259 | 0.9481 | 0.1 |
| 75 | 6.85 | 18.2 | 0.210 | 1.7867 | 0.0 |
| 76 | 6.92 | 18.2 | 0.178 | 1.7729 | 0.0 |
| 77 | 7.18 | 18.0 | 0.150 | 1.2067 | 0.0 |
| 78 | 7.21 | 18.0 | 0.123 | 1.2263 | 0.0 |
| 79 | 7.54 | 17.8 | 0.212 | 0.5810 | 0.1 |
| 80 | 7.61 | 17.8 | 0.120 | 0.6855 | 0.0 |
| 81 | 7.91 | 17.6 | 0.289 | 0.5144 | 0.2 |
| 82 | 8.04 | 17.6 | 0.374 | 0.4849 | 0.3 |
| 83 | 8.45 | 17.3 | 0.191 | 0.7089 | 0.1 |
| 84 | 8.48 | 17.3 | 0.174 | 0.6889 | 0.0 |
| 85 | 8.67 | 17.2 | 0.232 | 0.4687 | 0.1 |
| 86 | 8.77 | 17.1 | 0.217 | 0.4978 | 0.1 |
| 87 | 8.94 | 17.0 | 0.128 | 0.6970 | 0.0 |
| 88 | 9.00 | 17.0 | 0.221 | 0.6024 | 0.1 |
| 89 | 11.36 | 15.4 | 0.137 | 0.3008 | 0.1 |
| 90 | 11.36 | 15.4 | 0.133 | 0.2998 | 0.1 |

The heat capacity comes to 1.72 MJ/(m³ K), and the last column to 0.0740 W/(m K). The mean mode moves at 0.28 km/s and has a width of 0.51 THz, against a mean spacing between branches of 11.42/90 = 0.13 THz. Weighted by the particle conductivity, the median speed is 1.15 km/s, the median lifetime 1.8 ps and the median mean free path 2.2 nm.

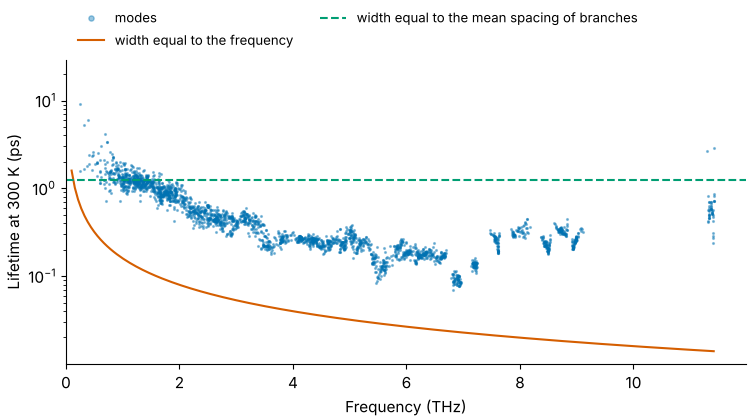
The lifetimes at 300 K of 2,500 modes of S1, picked at random from the mesh's distinct wave vectors. Modes below the dashed line overlap their neighbours, as do some above it where branches crowd. Below the solid line a mode would hardly oscillate, and none of those drawn lies there.

#### The conductivity

Conductivities are in W/(m K). x, y and z are the Cartesian axes in which the conventional cell's unit vectors are a = (1.000, 0.000, 0.000), b = (0.000, 1.000, 0.000), c = (−0.068, 0.000, 0.998).

| T (K) | xx | yy | zz | yz | xz | xy | Mean as particles | Mean between branches | Mean in total | Width ÷ frequency, capped at 100%, mean by heat capacity |
| --- | --- | --- | --- | --- | --- | --- | --- | --- | --- | --- |
| 50 | 0.608 | 0.584 | 0.685 | 0.000 | 0.012 | 0.000 | 0.504 | 0.122 | 0.626 | 1.7% |
| 100 | 0.427 | 0.417 | 0.412 | 0.000 | 0.026 | 0.000 | 0.228 | 0.190 | 0.419 | 4.0% |
| 150 | 0.401 | 0.391 | 0.354 | 0.000 | 0.032 | 0.000 | 0.149 | 0.233 | 0.382 | 6.2% |
| 200 | 0.394 | 0.383 | 0.331 | 0.000 | 0.035 | 0.000 | 0.111 | 0.258 | 0.369 | 8.3% |
| 300 | 0.393 | 0.381 | 0.311 | 0.000 | 0.038 | 0.000 | 0.074 | 0.288 | 0.362 | 12.5% |
| 400 | 0.397 | 0.383 | 0.303 | 0.000 | 0.039 | 0.000 | 0.056 | 0.306 | 0.361 | 16.6% |
| 500 | 0.403 | 0.386 | 0.300 | 0.000 | 0.040 | 0.000 | 0.044 | 0.319 | 0.363 | 20.7% |
| 600 | 0.409 | 0.389 | 0.299 | 0.000 | 0.041 | 0.000 | 0.037 | 0.329 | 0.366 | 24.9% |
| 750 | 0.419 | 0.394 | 0.299 | 0.000 | 0.042 | 0.000 | 0.030 | 0.341 | 0.371 | 31.1% |
| 900 | 0.428 | 0.399 | 0.301 | 0.000 | 0.043 | 0.000 | 0.025 | 0.351 | 0.376 | 37.3% |

At 300 K the principal values are 0.296, 0.381 and 0.408, and the terms between branches give 80% of the mean. From 300 to 600 K the mean goes as T to the power 0.02, where particles with a classical heat capacity would give −1. The value at 50 K hangs on few modes, and is the least sure.

With the heat capacity C, the mean conductivity gives the diffusivity κ/C, which sets how fast a change of temperature spreads, and the effusivity √(κC), which sets how much heat a surface takes up.

| T (K) | κ (W/(m K)) | C (MJ/(m³ K)) | Diffusivity (mm²/s) | Effusivity (W √s/(m² K)) |
| --- | --- | --- | --- | --- |
| 100 | 0.419 | 1.28 | 0.328 | 730 |
| 300 | 0.362 | 1.72 | 0.210 | 790 |
| 600 | 0.366 | 1.79 | 0.205 | 810 |

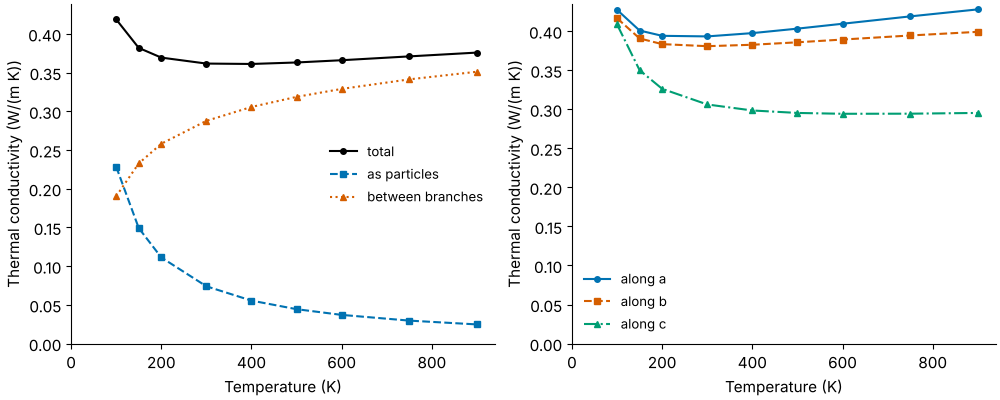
The lattice's thermal conductivity of S1, from the first run (on a mesh, with Lorentzian lines), as the mean over directions with its two parts (left), and in total along the conventional cell's axes (right).

#### Which phonons carry it

| Frequency (THz) | Particle conductivity at 300 K (mW/(m K)) |
| --- | --- |
| 0.00 to 0.57 | 25.4 |
| 0.57 to 1.14 | 29.4 |
| 1.14 to 1.71 | 5.6 |
| 1.71 to 2.28 | 3.0 |
| 2.28 to 2.85 | 2.5 |
| 2.85 to 3.42 | 2.0 |
| 3.42 to 4.00 | 1.0 |
| 4.00 to 4.57 | 1.0 |
| 4.57 to 5.14 | 0.9 |
| 5.14 to 5.71 | 0.6 |
| 5.71 to 6.28 | 0.7 |
| 6.28 to 6.85 | 0.6 |
| 6.85 to 7.42 | 0.1 |
| 7.42 to 7.99 | 0.4 |
| 7.99 to 8.56 | 0.4 |
| 8.56 to 9.13 | 0.4 |
| 9.13 to 9.70 | 0.0 |
| 9.70 to 10.27 | 0.0 |
| 10.27 to 10.84 | 0.0 |
| 10.84 to 11.41 | 0.1 |

| Mean free path up to (nm) | Share of the particle conductivity |
| --- | --- |
| 0.030 | 0.2% |
| 0.060 | 1.6% |
| 0.12 | 6.8% |
| 0.24 | 16.3% |
| 0.48 | 26.0% |
| 0.96 | 33.2% |
| 1.9 | 46.7% |
| 3.9 | 70.4% |
| 7.7 | 87.0% |
| 15 | 96.0% |

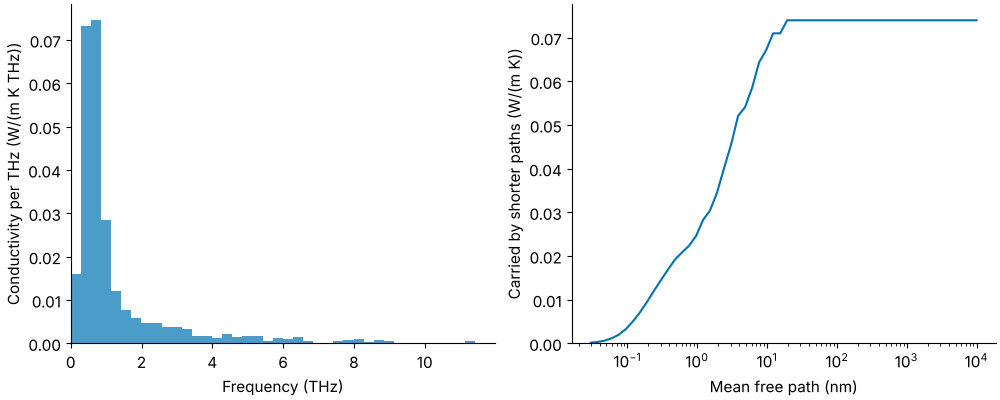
Which phonons of S1 carry the particle part of the conductivity at 300 K, by frequency (left) and accumulated over mean free path (right). Half of it comes from under 0.7 THz, and half from paths shorter than 2.2 nm.

Walls a distance L apart add a rate of about v/L to each mode. This is the mean conductivity with them, taking the terms between branches as unchanged, beside that of an isotopically pure crystal.

| T (K) | Large crystal | L = 10 nm | L = 30 nm | L = 100 nm | L = 1,000 nm | No isotopes |
| --- | --- | --- | --- | --- | --- | --- |
| 100 | 0.419 | 0.323 | 0.365 | 0.396 | 0.416 | 0.420 |
| 300 | 0.362 | 0.346 | 0.355 | 0.359 | 0.361 | 0.363 |
| 600 | 0.366 | 0.361 | 0.364 | 0.365 | 0.366 | 0.366 |

#### Convergence

At 300 K, as means over directions in W/(m K):

| Run | Wave vectors | Range of the constants (Å) | As particles | Between branches | Total |
| --- | --- | --- | --- | --- | --- |
| Main | 196 | 6.25 | 0.074 | 0.288 | 0.362 |
| Coarser mesh | 75 | 6.25 | 0.070 | 0.283 | 0.353 |
| Coarser mesh and shorter range | 75 | 5.12 | 0.073 | 0.282 | 0.355 |

The bar below also uses the test against r²SCAN+rVV10 that was made for the thermal expansion, in which the potential's harmonic forces were 1.05 times DFT's, and its anharmonic ones 1.01 times.

The runs' differences give an error bar on the mean at 300 K. Where the finer mesh gives more, what a mesh misses is taken to go as its spacing. The particle part goes as the harmonic constants to the power 3.5, over the square of the cubic ones, and the coherence roughly as the root of the harmonic ones. Scaling each set to match DFT's forces gives the last two rows.

| Source | Arithmetic | Change (W/(m K)) |
| --- | --- | --- |
| Mesh, carried on to an endless one | (0.362 − 0.353)/(∛(196/75) − 1) | 0.024 |
| Range of the constants | 0.355 − 0.353 | 0.002 |
| The potential against DFT, in the particle part | 0.074 × (1.01²/1.05^3.5 − 1) | −0.010 |
| The potential against DFT, in the coherence | 0.288 × (1/√1.05 − 1) | −0.007 |

The root of the sum of their squares is 0.027 W/(m K).

A finite mesh misses the longest sound waves, and relaxation times treat collisions that keep the crystal momentum as if they resisted the flow. Both tend to make the value too low, and leaving out four-phonon scattering and defects makes it too high.

### The polymorph's values

At 300 K the mean is 0.36 ± 0.03 W/(m K). That bar is the mean's alone, and covers the mesh and the range of the third-order constants, and the potential's difference from DFT. It doesn't cover the harmonic supercell's size, four-phonon scattering, the shift of frequencies with temperature or defects, which may matter more.

At 300 K S1 conducts 0.393, 0.381 and 0.306 W/(m K) along its conventional axes a, b and c. Half of its particle part comes from mean free paths under 2.2 nm, and grains of 30 nm would bring the mean down to 0.355 W/(m K).

A screw axis or glide plane pairs bands on the zone's faces. Where the mesh has points there, their heat can be counted as coherence, so that share may be too high and the particle part too low. The total is hardly affected, but the figures for grains and free paths rest on the particle part. In S1 the modes' widths at 300 K average 12% of their frequencies, counting none as over 100%, and modes wider than their frequency hold 0.0% of the heat capacity. The theory takes the widths to be small, so the value is far rougher than its bar. For these phonons DFT's structure of S1 was relaxed afresh in the learned potential, which changed it by 3.5% in volume and up to 0.45 Å in an atom's place. The phonons are those of the result, which can differ from the search's structure too. In S1 50% of the rms force at 300 K isn't harmonic, so its values at that temperature and above are rough. No separate long-range electric term is added to the phonons, so the splitting of longitudinal from transverse optical modes is missing at Γ and rough near it. The values are for a perfect crystal, and assume that the phase survives at each temperature.

The terms between branches here have Lorentzian lines, which overstate the pairs of modes that lie far apart in frequency. A rough test took the modes as damped oscillators instead, with 16 wave vectors, a small supercell and the widths found before. At 300 K it lowers the mean conductivity of S1 by 14%, or 15% in the worst direction. So the values with Lorentzians are probably too high by about that much, which their bars don't cover.

Further known sources of error: the Lorentzian lines, which overstate the terms between branches.

## Inelastic neutron scattering of polymorph S1

The phonons here are calculated in the learned interatomic potential that was used for the structure search.

A neutron that creates a phonon loses that phonon's energy, so the scattering at each momentum transfer Q maps the spectrum. For one mode of angular frequency ω and eigenvector e, the strength is |Σ b·exp(−Q·U·Q/2)·(Q·e)/√m|²·(n + 1)·ħ/(2ω). Σ runs over the primitive cell's N atoms, b is the natural element's coherent scattering length in pymatgen's table, U the atom's mean square displacement, m its mass and n the mode's occupation. The dynamical matrix is taken at Q with the atoms' positions in its phases, so e already holds the phase factor through which the atoms interfere. S(Q, E) is the sum of the strengths in an energy bin, averaged over the directions of Q, and divided by N and by the bin's width. Modes under 0.1 THz are left out.

### Polymorph S1

The phonons are the learned potential's, from a supercell of 240 atoms. In each of 40 shells of Q, 0.25 1/Å thick, 100 vectors were drawn at random. The table gives S(Q, E) in thousandths of fm² per meV and atom, averaged over ranges of Q in 1/Å. Empty rows are skipped. Below the optical modes the scattering comes from few of the vectors, and is the least sure. Warming fills the low modes, but its thermal factor also weakens every one-phonon line, so the warm spectrum can lie under the cold one at high energies.

| Energy (meV) | 20 K, Q 0 to 2 | 20 K, Q 2 to 4 | 20 K, Q 4 to 6 | 20 K, Q 6 to 8 | 20 K, Q 8 to 10 | 300 K, Q 2 to 10 |
| --- | --- | --- | --- | --- | --- | --- |
| 0.0 to 1.2 | 4.2 | 84.8 | 180.1 | 230.3 | 457.0 | 714.4 |
| 1.2 to 2.5 | 8.8 | 150.5 | 235.7 | 427.8 | 677.5 | 868.2 |
| 2.5 to 3.7 | 18.1 | 246.8 | 490.1 | 811.5 | 1201.5 | 1163.5 |
| 3.7 to 4.9 | 26.3 | 332.6 | 712.0 | 1244.7 | 1843.8 | 1290.1 |
| 4.9 to 6.1 | 26.5 | 317.1 | 672.4 | 1162.3 | 1659.5 | 984.3 |
| 6.1 to 7.4 | 20.3 | 220.5 | 486.0 | 849.7 | 1238.7 | 627.0 |
| 7.4 to 8.6 | 15.0 | 164.7 | 374.4 | 619.4 | 905.5 | 420.7 |
| 8.6 to 9.8 | 10.7 | 128.0 | 283.0 | 483.2 | 718.0 | 313.1 |
| 9.8 to 11.0 | 10.6 | 111.9 | 267.2 | 449.7 | 627.8 | 254.9 |
| 11.0 to 12.3 | 10.6 | 94.2 | 234.2 | 396.3 | 515.5 | 190.7 |
| 12.3 to 13.5 | 8.3 | 68.9 | 173.9 | 303.8 | 409.6 | 135.3 |
| 13.5 to 14.7 | 7.7 | 57.1 | 141.9 | 259.5 | 343.0 | 112.8 |
| 14.7 to 16.0 | 5.8 | 37.6 | 101.1 | 160.7 | 218.8 | 75.5 |
| 16.0 to 17.2 | 5.4 | 32.9 | 79.1 | 140.0 | 193.7 | 59.9 |
| 17.2 to 18.4 | 8.7 | 48.5 | 124.6 | 211.2 | 300.8 | 88.7 |
| 18.4 to 19.6 | 6.5 | 41.3 | 96.2 | 168.1 | 227.5 | 72.3 |
| 19.6 to 20.9 | 7.9 | 41.0 | 109.1 | 189.9 | 275.7 | 78.4 |
| 20.9 to 22.1 | 6.5 | 38.5 | 100.7 | 165.3 | 227.3 | 67.0 |
| 22.1 to 23.3 | 8.1 | 40.3 | 108.8 | 193.0 | 257.0 | 67.6 |
| 23.3 to 24.6 | 5.9 | 30.3 | 74.8 | 134.3 | 184.6 | 48.1 |
| 24.6 to 25.8 | 8.9 | 43.9 | 114.3 | 198.9 | 271.3 | 71.7 |
| 25.8 to 27.0 | 7.4 | 35.0 | 96.6 | 172.5 | 240.5 | 60.5 |
| 27.0 to 28.2 | 5.4 | 26.3 | 74.0 | 132.2 | 183.4 | 43.5 |
| 28.2 to 29.5 | 4.5 | 20.3 | 59.1 | 109.4 | 142.3 | 34.1 |
| 29.5 to 30.7 | 5.3 | 22.6 | 65.1 | 114.9 | 155.3 | 40.3 |
| 30.7 to 31.9 | 4.1 | 25.3 | 67.0 | 120.0 | 170.7 | 38.9 |
| 31.9 to 33.1 | 2.6 | 14.7 | 39.7 | 66.4 | 93.3 | 18.5 |
| 33.1 to 34.4 | 1.4 | 7.8 | 21.1 | 33.3 | 48.8 | 9.4 |
| 34.4 to 35.6 | 3.7 | 25.0 | 62.7 | 100.5 | 149.0 | 28.6 |
| 35.6 to 36.8 | 3.9 | 18.2 | 52.2 | 84.8 | 118.9 | 21.9 |
| 36.8 to 38.1 | 4.0 | 15.9 | 48.3 | 84.4 | 112.1 | 22.5 |
| 46.6 to 47.9 | 3.2 | 10.2 | 36.4 | 54.1 | 72.1 | 11.5 |

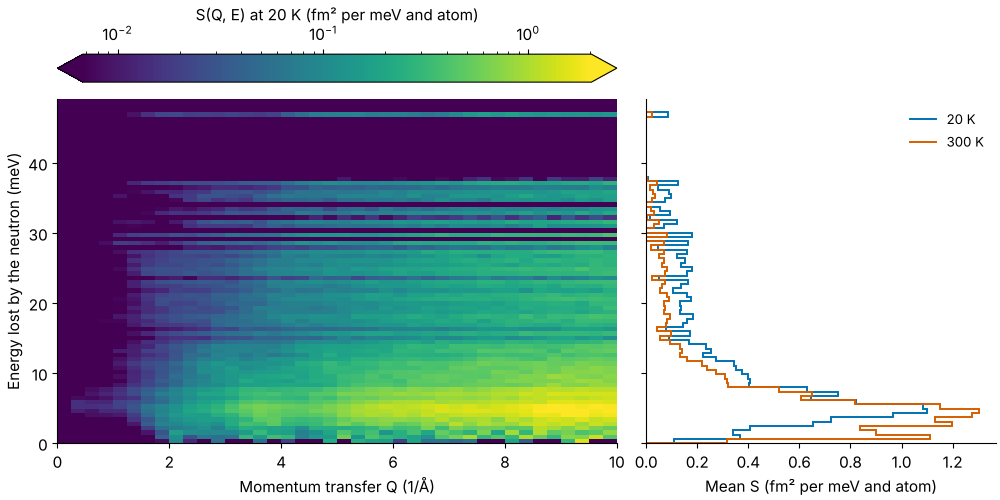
The coherent one-phonon scattering by a powder of S1 at 20 K (left, on a logarithmic scale), and its mean over Q from 2 to 10 1/Å at two temperatures (right). The speckle comes from sampling 100 vectors in each shell of Q.

These are the peaks of the mean spectrum at 20 K. A peak is a bin, 0.61 meV wide, that stands over three combined standard errors above the dip between it and any higher one. The search starts after the first bin that lies wholly above 0.1 THz, and at most the ten highest are listed.

| Energy (meV) | THz | S (fm² per meV and atom) | Standard error of S over ten batches of directions |
| --- | --- | --- | --- |
| 4.6 | 1.11 | 1.0994 | ±0.0204 |
| 7.1 | 1.71 | 0.7513 | ±0.0047 |
| 13.2 | 3.19 | 0.2553 | ±0.0056 |
| 15.7 | 3.78 | 0.1699 | ±0.0019 |
| 18.1 | 4.38 | 0.1831 | ±0.0020 |
| 20.6 | 4.97 | 0.1743 | ±0.0043 |
| 23.0 | 5.57 | 0.1626 | ±0.0024 |
| 24.9 | 6.01 | 0.1790 | ±0.0023 |
| 28.5 | 6.90 | 0.1656 | ±0.0031 |
| 29.8 | 7.20 | 0.1790 | ±0.0038 |

### Limits

As a test, six supercells were drawn from the harmonic phonons' own distribution of displacements, with zero-point motion. This is the rms force that the harmonic constants miss in them, as a share of the whole, at the first of 100, 300 and 600 K where it passes 40%. A large share need not shift an element's mean frequency much.

| T (K) | All atoms of S1 | Na | Cl | Cu | Te |
| --- | --- | --- | --- | --- | --- |
| 300 | 50% | 56% | 47% | 57% | 32% |

The bars cover the sampling alone. Incoherent scattering, absorption, scattering by several phonons and the modes' widths are left out, as is which Q and E an instrument can reach. For these phonons DFT's structure of S1 was relaxed afresh in the learned potential, which changed it by 3.5% in volume and up to 0.45 Å in an atom's place. The phonons are those of the result, which can differ from the search's structure too. In S1 50% of the rms force at 300 K isn't harmonic, so its values at that temperature and above are rough. No separate long-range electric term is added to the phonons, so the splitting of longitudinal from transverse optical modes is missing at Γ and rough near it.

## Local structure and the atoms' vibrations of polymorph S1

The phonons here are calculated in the learned interatomic potential that was used for the structure search.

Total scattering and X-ray absorption fine structure see distances between atoms, blurred by vibration. Neighbours tend to move together, so the blur is less than their separate motions would give. For two atoms joined by the unit vector d, the mean square relative displacement is σ² = d·U₁·d + d·U₂·d − 2⟨(d·u₁)(d·u₂)⟩, where U is an atom's own mean square displacement and the last term is summed over all the phonons with their phases.

### Polymorph S1

The phonons are the learned potential's, from a supercell of 240 atoms and a mesh of 10×10×6 wave vectors. Distances are those of its static structure, with no thermal expansion.

#### Near contacts

Each row is a set of contacts that symmetry makes equal, in the first shell of its two elements. Two elements are listed if their shortest distance is within 1.25 times the larger of their nearest-neighbour distances. A shell ends at the widest gap in their distances that begins within 1.35 times the shortest. σ² is in Å². The last column is the share of the two atoms' separate motion at 300 K that their moving together removes.

| Pair | Length (Å) | In the primitive cell | σ² at 20 K | σ² at 100 K | σ² at 200 K | σ² at 300 K | σ² at 450 K | σ² at 600 K | Correlation |
| --- | --- | --- | --- | --- | --- | --- | --- | --- | --- |
| Na–Cl | 2.736 | 2 | 0.0067 | 0.0083 | 0.0129 | 0.0182 | 0.0265 | 0.0350 | 66% |
| Na–Cl | 2.739 | 2 | 0.0065 | 0.0082 | 0.0127 | 0.0178 | 0.0260 | 0.0342 | 69% |
| Na–Cl | 2.776 | 2 | 0.0069 | 0.0091 | 0.0144 | 0.0204 | 0.0298 | 0.0394 | 62% |
| Na–Cl | 2.793 | 2 | 0.0078 | 0.0105 | 0.0170 | 0.0244 | 0.0358 | 0.0474 | 68% |
| Na–Cl | 2.826 | 2 | 0.0080 | 0.0111 | 0.0184 | 0.0264 | 0.0388 | 0.0513 | 58% |
| Na–Cl | 2.837 | 2 | 0.0082 | 0.0118 | 0.0198 | 0.0285 | 0.0420 | 0.0556 | 56% |
| Na–Cl | 2.849 | 2 | 0.0083 | 0.0117 | 0.0195 | 0.0282 | 0.0414 | 0.0549 | 59% |
| Na–Cl | 2.865 | 2 | 0.0086 | 0.0131 | 0.0222 | 0.0322 | 0.0475 | 0.0629 | 56% |
| Na–Cl | 2.866 | 2 | 0.0083 | 0.0119 | 0.0199 | 0.0287 | 0.0422 | 0.0559 | 54% |
| Na–Cl | 2.873 | 2 | 0.0096 | 0.0145 | 0.0250 | 0.0363 | 0.0536 | 0.0712 | 51% |
| Na–Cl | 2.877 | 2 | 0.0093 | 0.0136 | 0.0231 | 0.0335 | 0.0495 | 0.0656 | 57% |
| Na–Cl | 3.065 | 2 | 0.0124 | 0.0240 | 0.0438 | 0.0645 | 0.0960 | 0.1277 | 25% |
| Na–Cl | 3.086 | 2 | 0.0146 | 0.0312 | 0.0583 | 0.0863 | 0.1286 | 0.1711 | 13% |
| Cu–Cl | 2.143 | 2 | 0.0022 | 0.0023 | 0.0028 | 0.0035 | 0.0048 | 0.0061 | 95% |
| Cu–Cl | 2.151 | 2 | 0.0022 | 0.0023 | 0.0028 | 0.0036 | 0.0049 | 0.0064 | 95% |
| Cu–Cl | 2.214 | 2 | 0.0028 | 0.0030 | 0.0040 | 0.0053 | 0.0074 | 0.0097 | 92% |
| Cu–Cl | 2.233 | 2 | 0.0030 | 0.0035 | 0.0049 | 0.0067 | 0.0096 | 0.0126 | 90% |
| Cu–Cl | 2.323 | 2 | 0.0039 | 0.0052 | 0.0081 | 0.0114 | 0.0167 | 0.0220 | 86% |
| Cu–Cl | 2.325 | 2 | 0.0040 | 0.0055 | 0.0087 | 0.0123 | 0.0180 | 0.0238 | 82% |
| Cu–Cl | 2.331 | 2 | 0.0042 | 0.0060 | 0.0098 | 0.0140 | 0.0205 | 0.0271 | 84% |
| Cu–Cl | 2.343 | 2 | 0.0038 | 0.0047 | 0.0071 | 0.0100 | 0.0145 | 0.0191 | 83% |
| Cu–Cl | 2.364 | 2 | 0.0045 | 0.0064 | 0.0105 | 0.0150 | 0.0221 | 0.0292 | 80% |
| Cu–Cl | 2.365 | 2 | 0.0039 | 0.0048 | 0.0072 | 0.0102 | 0.0148 | 0.0195 | 81% |
| Cu–Cl | 2.396 | 2 | 0.0053 | 0.0088 | 0.0152 | 0.0221 | 0.0326 | 0.0433 | 74% |
| Cu–Cl | 2.399 | 2 | 0.0043 | 0.0058 | 0.0093 | 0.0132 | 0.0193 | 0.0256 | 77% |
| Te–Cl | 2.453 | 2 | 0.0023 | 0.0026 | 0.0035 | 0.0047 | 0.0067 | 0.0087 | 92% |
| Te–Cl | 2.515 | 2 | 0.0026 | 0.0030 | 0.0043 | 0.0059 | 0.0085 | 0.0112 | 90% |
| Te–Cl | 2.669 | 2 | 0.0034 | 0.0044 | 0.0070 | 0.0100 | 0.0145 | 0.0192 | 84% |
| Te–Cl | 2.782 | 2 | 0.0041 | 0.0058 | 0.0097 | 0.0140 | 0.0205 | 0.0272 | 77% |
| Cu–Te | 2.494 | 2 | 0.0024 | 0.0030 | 0.0047 | 0.0066 | 0.0097 | 0.0128 | 84% |

Where a shell is narrow, a measurement sees its thermal σ² and the static variance of its lengths added together. By kind, and split at any gap of over 0.2 Å, these are:

| Pair | Contacts in the primitive cell | Mean length (Å) | Static variance (Å²) | Thermal σ² at 20 K (Å²) | At 300 K | Range of lengths (Å) | Range of σ² at 300 K |
| --- | --- | --- | --- | --- | --- | --- | --- |
| Na–Cl | 26 | 2.861 | 0.0105 | 0.0089 | 0.0343 | 2.736 to 3.086 | 0.0178 to 0.0863 |
| Cu–Cl | 24 | 2.299 | 0.0075 | 0.0037 | 0.0106 | 2.143 to 2.399 | 0.0035 to 0.0221 |
| Te–Cl | 8 | 2.605 | 0.0167 | 0.0031 | 0.0086 | 2.453 to 2.782 | 0.0047 to 0.0140 |
| Cu–Te | 2 | 2.494 | 0.0000 | 0.0024 | 0.0066 | 2.494 to 2.494 | 0.0066 to 0.0066 |

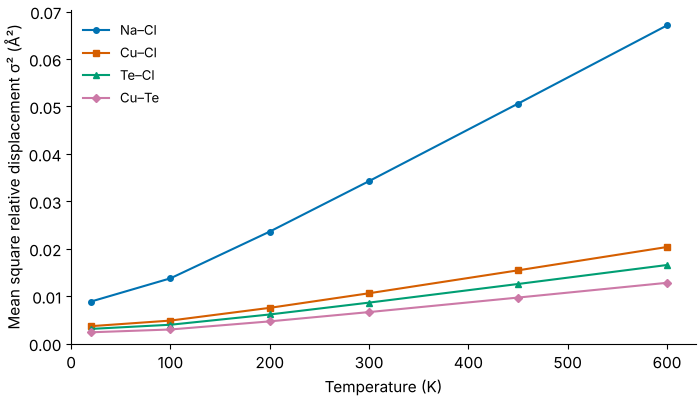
The mean σ² of each kind of near contact in S1. A stiff bond has a small value that rises slowly.

#### Pair distribution

Every pair within 13.5 Å adds a Gaussian of variance σ² at its distance. With ρᵢⱼ(r) the pairs of two elements per Å and per atom, each counted from both of its atoms, ρ the atoms per Å³ and w an element's weight, G(r) = Σ wᵢ·wⱼ·ρᵢⱼ(r)/(⟨w⟩²·r) − 4πr·ρ. Here ρ = 1/22.883. For X-rays w is taken as the atomic number, and for neutrons it is the natural element's scattering length in pymatgen's table. At 300 K, in 1/Å²:

| r (Å) | X-rays | neutrons |
| --- | --- | --- |
| 1.20 | −0.66 | −0.66 |
| 1.30 | −0.71 | −0.71 |
| 1.40 | −0.77 | −0.77 |
| 1.50 | −0.82 | −0.82 |
| 1.60 | −0.88 | −0.88 |
| 1.70 | −0.93 | −0.93 |
| 1.80 | −0.99 | −0.99 |
| 1.90 | −1.04 | −1.04 |
| 2.00 | −1.02 | −1.01 |
| 2.10 | −0.14 | −0.04 |
| 2.20 | 0.72 | 0.90 |
| 2.30 | 0.78 | 0.88 |
| 2.40 | 1.34 | 0.77 |
| 2.50 | 1.41 | 0.23 |
| 2.60 | 0.22 | −0.40 |
| 2.70 | −0.13 | −0.42 |
| 2.80 | −0.25 | −0.41 |
| 2.90 | −0.54 | −0.61 |
| 3.00 | −0.80 | −0.85 |
| 3.10 | −0.92 | −0.99 |
| 3.20 | −0.88 | −0.93 |
| 3.30 | −0.67 | −0.59 |
| 3.40 | −0.26 | 0.11 |
| 3.50 | 0.24 | 0.99 |
| 3.60 | 0.62 | 1.64 |
| 3.70 | 0.77 | 1.78 |
| 3.80 | 0.83 | 1.52 |
| 3.90 | 0.93 | 1.15 |
| 4.00 | 1.01 | 0.79 |
| 4.10 | 0.92 | 0.49 |
| 4.20 | 0.62 | 0.27 |
| 4.30 | 0.18 | 0.06 |
| 4.40 | −0.29 | −0.30 |
| 4.50 | −0.58 | −0.50 |
| 4.60 | −0.71 | −0.57 |
| 4.70 | −0.75 | −0.61 |
| 4.80 | −0.75 | −0.65 |
| 4.90 | −0.70 | −0.67 |
| 5.00 | −0.59 | −0.63 |
| 5.10 | −0.42 | −0.44 |
| 5.20 | −0.24 | −0.22 |
| 5.30 | −0.18 | −0.18 |
| 5.40 | −0.12 | −0.12 |
| 5.50 | −0.05 | −0.01 |
| 5.60 | 0.01 | 0.05 |
| 5.70 | 0.05 | 0.04 |
| 5.80 | 0.03 | −0.02 |
| 5.90 | −0.04 | −0.14 |
| 6.00 | −0.14 | −0.24 |
| 6.10 | −0.20 | −0.28 |
| 6.20 | −0.20 | −0.21 |
| 6.30 | −0.11 | −0.06 |
| 6.40 | 0.04 | 0.11 |
| 6.50 | 0.19 | 0.26 |
| 6.60 | 0.28 | 0.34 |
| 6.70 | 0.26 | 0.35 |
| 6.80 | 0.15 | 0.31 |
| 6.90 | −0.01 | 0.26 |
| 7.00 | −0.12 | 0.23 |
| 7.10 | −0.11 | 0.24 |
| 7.20 | 0.01 | 0.27 |
| 7.30 | 0.16 | 0.27 |
| 7.40 | 0.27 | 0.21 |
| 7.50 | 0.36 | 0.10 |
| 7.60 | 0.47 | −0.02 |
| 7.70 | 0.58 | −0.10 |
| 7.80 | 0.62 | −0.13 |
| 7.90 | 0.55 | −0.10 |
| 8.00 | 0.40 | −0.06 |

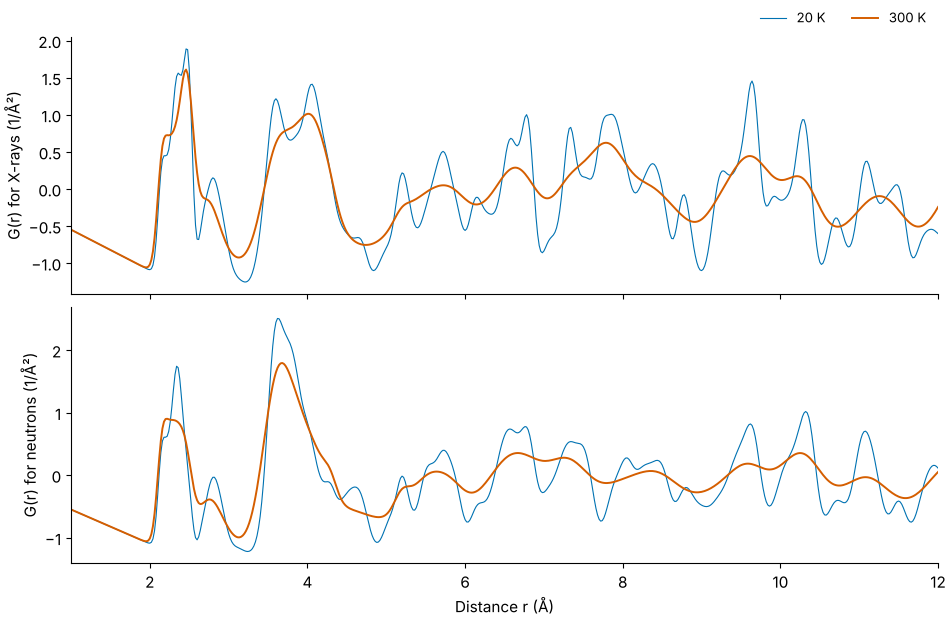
The reduced pair distribution function of S1 at 20 and 300 K, weighted for X-rays and for neutrons. The peaks' widths come from harmonic vibration alone, with no instrument's blur.

#### Kinetic energies and isotopes

An atom's kinetic energy K is half of its share of every mode's energy, and its mean force constant is its mass times its mean square angular frequency. K exceeds the classical 3kT/2 by an amount that, when hot, goes as the force constant over the mass, so among one element's sites the stiffest draws the heavy isotopes most. Modes too soft to count elsewhere are given their classical energy here. For a nominal isotope one unit heavier than the element's mean mass m, whether or not it has one, ln β = (K/kT − 3/2)/(m + 1), to first order in the mass. For the first site below at 300 K that is (40.580/25.852 − 1.5)/(22.99 + 1) = 2.91×10⁻³. Between two phases at equilibrium the difference of their 1000 ln β is the vibrational part of the fractionation, per thousand. In the heaviest elements the nucleus's size matters more.

| Element | Atoms | Nearest neighbour (Å) | K at 20 K (meV) | K at 300 K | K at 600 K | Force constant (N/m) | 1000 ln β at 300 K | At 600 K |
| --- | --- | --- | --- | --- | --- | --- | --- | --- |
| Na | 2 | 2.736 | 13.853 | 40.580 | 78.465 | 33 | 2.91 | 0.73 |
| Na | 2 | 2.837 | 11.190 | 39.946 | 78.144 | 21 | 1.88 | 0.47 |
| Cl | 2 | 2.396 | 14.687 | 41.109 | 78.740 | 67 | 2.47 | 0.63 |
| Cl | 2 | 2.151 | 17.202 | 41.879 | 79.140 | 90 | 3.29 | 0.84 |
| Cl | 2 | 2.143 | 15.826 | 41.632 | 79.017 | 83 | 3.03 | 0.78 |
| Cl | 2 | 2.214 | 17.428 | 41.761 | 79.072 | 86 | 3.17 | 0.80 |
| Cl | 2 | 2.453 | 13.026 | 40.844 | 78.609 | 60 | 2.19 | 0.56 |
| Cl | 2 | 2.233 | 16.000 | 41.363 | 78.869 | 74 | 2.74 | 0.70 |
| Cl | 2 | 2.331 | 13.913 | 40.704 | 78.530 | 55 | 2.04 | 0.52 |
| Cl | 2 | 2.323 | 15.080 | 41.025 | 78.694 | 64 | 2.38 | 0.60 |
| Cu | 2 | 2.323 | 8.198 | 39.597 | 77.969 | 42 | 0.49 | 0.12 |
| Cu | 2 | 2.143 | 10.163 | 40.651 | 78.526 | 99 | 1.12 | 0.29 |
| Cu | 2 | 2.214 | 9.633 | 40.094 | 78.226 | 68 | 0.79 | 0.20 |
| Cu | 2 | 2.343 | 10.487 | 39.959 | 78.152 | 60 | 0.71 | 0.18 |
| Te | 2 | 2.453 | 11.071 | 40.207 | 78.280 | 147 | 0.43 | 0.11 |

### Limits

As a test, six supercells were drawn from the harmonic phonons' own distribution of displacements, with zero-point motion. This is the rms force that the harmonic constants miss in them, as a share of the whole, at the first of 100, 300 and 600 K where it passes 40%. A large share need not shift an element's mean frequency much.

| T (K) | All atoms of S1 | Na | Cl | Cu | Te |
| --- | --- | --- | --- | --- | --- |
| 300 | 50% | 56% | 47% | 57% | 32% |

The motion is harmonic, so the peaks are symmetric. These values have no error bar of their own. For these phonons DFT's structure of S1 was relaxed afresh in the learned potential, which changed it by 3.5% in volume and up to 0.45 Å in an atom's place. The phonons are those of the result, which can differ from the search's structure too. In S1 50% of the rms force at 300 K isn't harmonic, so its values at that temperature and above are rough. No separate long-range electric term is added to the phonons, so the splitting of longitudinal from transverse optical modes is missing at Γ and rough near it.

## Optical properties of Na2Cu4TeCl8 in polymorph S1

It is one ordered structure, in space group P21.

#### Set-up

The cell has 30 atoms, and these vectors in Å, which fix the axes x, y and z and all fractional coordinates: a₁ = (-6.7646, 0.0000, -0.1587); a₂ = (0.3268, 0.0000, -7.1637); a₃ = (0.0000, -13.6728, 0.0000). The ground state is that of r²SCAN+rVV10 in VASP, at 600 eV on a 4×3×2 mesh, with 240 valence electrons.

```
       N       E                     dE             d eps       ncg     rms          rms(c)
DAV:   1    -0.270988178234E+03   -0.27099E+03   -0.15611E+01  6510   0.356E+01    0.130E+01
DAV:   2    -0.269727720133E+03    0.12605E+01   -0.12824E+01  5775   0.544E+01    0.790E+00
DAV:   3    -0.269614160383E+03    0.11356E+00   -0.23464E+00  6345   0.137E+01    0.305E+00
DAV:   4    -0.269642444719E+03   -0.28284E-01   -0.44383E-01  7005   0.466E+00    0.224E+00
DAV:   5    -0.269635848031E+03    0.65967E-02   -0.85929E-02  6315   0.328E+00    0.850E-01
DAV:   6    -0.269635810599E+03    0.37432E-04   -0.18200E-02  6390   0.115E+00    0.405E-01
DAV:   7    -0.269635817261E+03   -0.66620E-05   -0.27594E-03  6045   0.427E-01    0.274E-01
DAV:   8    -0.269635794075E+03    0.23186E-04   -0.93960E-04  6120   0.326E-01    0.170E-01
DAV:   9    -0.269635661437E+03    0.13264E-03   -0.40198E-04  7275   0.166E-01    0.535E-02
DAV:  10    -0.269635637854E+03    0.23583E-04   -0.46239E-05  3795   0.649E-02    0.430E-02
DAV:  11    -0.269635626051E+03    0.11803E-04   -0.49696E-05  5085   0.545E-02    0.187E-02
DAV:  12    -0.269635617830E+03    0.82207E-05   -0.70785E-06  2730   0.240E-02
   1 F= -.26963562E+03 E0= -.26963562E+03  d E =-.788042E-13
```

Its density was then held while many empty bands were found on other meshes. ε₂ is the sum of the squared dipoles of all the vertical transitions at each energy, integrated by tetrahedra, and ε₁ follows from it by the Kramers–Kronig relation. This treats electrons and holes as independent, so it has no excitons, no local fields and no transitions that need a phonon. These are the optical run's main settings.

```
ENCUT = 600
NBANDS = 312
ISMEAR = -5
SIGMA = 0.03
METAGGA = R2SCAN
LUSE_VDW = True
BPARAM = 11.95
CPARAM = 0.0093
ICHARG = 11
LOPTICS = True
OMEGAMAX = 120
NEDOS = 12001
CSHIFT = 1e-06
```

#### Convergence

On the 3×3×1 mesh VASP's real part begins with the static tensor:

```
  frequency dependent      REAL DIELECTRIC FUNCTION (independent particle, no local field effects) density-density
     E(ev)        X           Y           Z          XY          YZ          ZX
    0.000000    4.907448    5.181119    4.178712    0.000000    0.000000    0.246072
```

On the 4×4×2 mesh VASP's real part begins with the static tensor:

```
  frequency dependent      REAL DIELECTRIC FUNCTION (independent particle, no local field effects) density-density
     E(ev)        X           Y           Z          XY          YZ          ZX
    0.000000    4.884157    5.101315    4.153110    0.000000    0.000000    0.251230
```

| Mesh | Distinct points | Bands | Complete to (eV) | Least direct gap (eV) | ε₁(0) along x | Along y | Along z | Mean |
| --- | --- | --- | --- | --- | --- | --- | --- | --- |
| 3×3×1 | 5 | 315 | 22.78 | 1.679 | 4.907 | 5.181 | 4.179 | 4.756 |
| 4×4×2 | 20 | 330 | 23.81 | 1.659 | 4.884 | 5.101 | 4.153 | 4.713 |

A run is complete up to its top band's lowest level, measured from the valence top. VASP rounds the number of bands up to suit its processors, so two meshes can have unlike numbers. The finer mesh is the one used from here on. As a check, the static limit was also summed directly from the dipoles at the mesh's points, as ε = 1 + (8π e²/V) Σ w r²/ΔE, where r² is the squared dipole as a mean over x, y and z, with e² = 14.400 eV Å, V = 663.29 Å³ and w each point's weight with its spins. That gives 4.715, against 4.713 from VASP. Up to 20 eV, where both runs are complete, this sum is 4.663 on the coarser mesh and 4.649 on the finer. The table shows how this sum and the oscillator strengths build up with the transitions' energy.

| Up to (eV) | ε₁(0) so far | Electrons' worth of strength |
| --- | --- | --- |
| 2 | 1.056 | 0.10 |
| 3 | 1.572 | 1.67 |
| 4 | 1.909 | 3.51 |
| 5 | 2.349 | 7.87 |
| 6 | 2.760 | 13.81 |
| 7 | 3.046 | 19.58 |
| 8 | 3.277 | 25.81 |
| 9 | 3.488 | 33.17 |
| 10 | 3.733 | 43.81 |
| 12 | 4.131 | 66.74 |
| 14 | 4.390 | 87.56 |
| 16 | 4.525 | 101.99 |
| 18 | 4.601 | 112.42 |
| 20 | 4.649 | 120.73 |
| 22 | 4.678 | 126.91 |
| 24 | 4.696 | 131.46 |
| 26 | 4.705 | 134.15 |
| 28 | 4.709 | 135.33 |
| 30 | 4.710 | 135.71 |
| all | 4.715 | 139.41 |

A complete set of bands would give about the cell's 240 electrons, so 101 are missing, all in transitions above 23.81 eV. One electron's strength at the energy ΔE adds (4π e² ħ²/mV)/ΔE² = 2.08 eV²/ΔE² to the static permittivity. So the permittivity here is too low, by at most 101 × 2.08/23.81² = 0.37, and by less as far as those transitions lie higher.

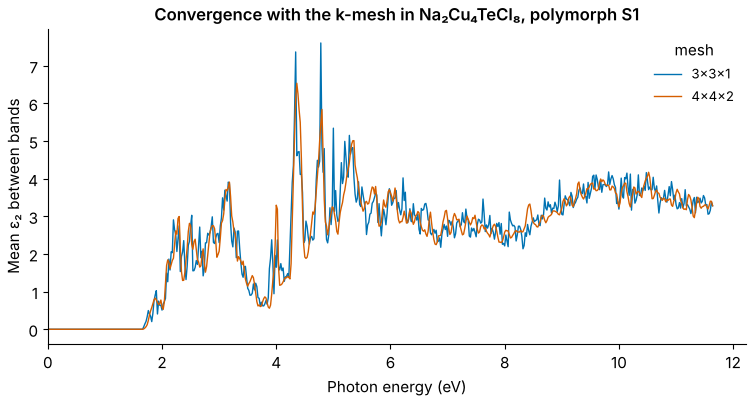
The mean ε₂ of transitions between bands on each k-mesh, as calculated, with no shift and no further smoothing.

#### The gap

The band edges were sought on the finer mesh and in a further run at the held density, at Γ and at the band edges' own points. These are VASP's levels in eV round the gap, where the edges and the least direct gap lie.

```
 k-point     2 :       0.2500    0.0000    0.0000
  band No.  band energies     occupation
    119       2.4964      2.00000
    120       2.5659      2.00000
    121       4.2592      0.00000
    122       4.3565      0.00000
 k-point     1 :       0.5000    0.0000    0.0000
  band No.  band energies     occupation
    119       2.4914      2.00000
    120       2.5534      2.00000
    121       4.2123      0.00000
    122       4.3146      0.00000
```

So r²SCAN+rVV10 has the valence top at (0.25, 0, 0) and the conduction bottom at (0.5, 0, 0), and its gap is 4.2123 − 2.5659 = 1.646 eV. The least direct gap is 1.659 eV, at (0.5, 0, 0).

A semilocal functional tends to make gaps too narrow, so the levels were calculated again in the hybrid HSE06. A gap needs fewer k-points than a spectrum does. It was run at 500 eV on a 3×3×2 mesh, with the band edges' own points added at no weight where the mesh lacks them. r²SCAN was run first with the same settings and no rVV10, to give the starting orbitals and a gap to compare with.

```
 k-point    11 :       0.2500    0.0000    0.0000
  band No.  band energies     occupation
    119       2.5197      2.00000
    120       2.5891      2.00000
    121       4.2782      0.00000
    122       4.3761      0.00000
 k-point    12 :       0.5000    0.0000    0.0000
  band No.  band energies     occupation
    119       2.5150      2.00000
    120       2.5769      2.00000
    121       4.2341      0.00000
    122       4.3332      0.00000
```

Its gap is 4.2341 − 2.5891 = 1.645 eV, and its least direct gap among these few points 1.657 eV. The hybrid then took these settings and cycles.

```
ENCUT = 500
NBANDS = 140
GGA = PE
LHFCALC = True
HFSCREEN = 0.20787
PRECFOCK = Fast
```

```
       N       E                     dE             d eps       ncg     rms          rms(c)
DAV:   1    -0.111937026299E+03   -0.11194E+03   -0.32182E+00  5010   0.173E+01    0.355E+00
DAV:   2    -0.111971232763E+03   -0.34206E-01   -0.16604E+00  3790   0.115E+01    0.435E+00
DAV:   3    -0.111968724736E+03    0.25080E-02   -0.28631E-01  6050   0.276E+00    0.362E+00
DAV:   4    -0.111966629864E+03    0.20949E-02   -0.38653E-02  4930   0.103E+00    0.283E+00
DAV:   5    -0.111963901733E+03    0.27281E-02   -0.66840E-03  3830   0.552E-01    0.207E+00
DAV:   6    -0.111962133025E+03    0.17687E-02   -0.15158E-03  2860   0.248E-01    0.150E+00
DAV:   7    -0.111961169609E+03    0.96342E-03   -0.66711E-04  2120   0.130E-01    0.111E+00
DAV:   8    -0.111960655325E+03    0.51428E-03   -0.52562E-04  2040   0.118E-01    0.826E-01
DAV:   9    -0.111960391383E+03    0.26394E-03   -0.48086E-04  2040   0.111E-01
   1 F= -.11196039E+03 E0= -.11196039E+03  d E =-.513128E-27
```

These are its levels at every point that was run.

```
 k-point     1 :       0.0000    0.0000    0.0000
  band No.  band energies     occupation
    119       1.6282      2.00000
    120       1.6756      2.00000
    121       4.4396      0.00000
    122       4.5728      0.00000
 k-point     2 :       0.3333    0.0000    0.0000
  band No.  band energies     occupation
    119       1.6004      2.00000
    120       1.6885      2.00000
    121       4.4139      0.00000
    122       4.5069      0.00000
 k-point     3 :       0.0000    0.3333    0.0000
  band No.  band energies     occupation
    119       1.5030      2.00000
    120       1.6744      2.00000
    121       4.4534      0.00000
    122       4.6229      0.00000
 k-point     4 :       0.3333    0.3333    0.0000
  band No.  band energies     occupation
    119       1.4776      2.00000
    120       1.6234      2.00000
    121       4.4688      0.00000
    122       4.5296      0.00000
 k-point     5 :      -0.3333    0.3333    0.0000
  band No.  band energies     occupation
    119       1.5151      2.00000
    120       1.5930      2.00000
    121       4.4810      0.00000
    122       4.5684      0.00000
 k-point     6 :       0.0000    0.0000    0.5000
  band No.  band energies     occupation
    119       1.6704      2.00000
    120       1.6704      2.00000
    121       4.5181      0.00000
    122       4.5181      0.00000
 k-point     7 :       0.3333    0.0000    0.5000
  band No.  band energies     occupation
    119       1.6508      2.00000
    120       1.6508      2.00000
    121       4.4673      0.00000
    122       4.4673      0.00000
 k-point     8 :       0.0000    0.3333    0.5000
  band No.  band energies     occupation
    119       1.5958      2.00000
    120       1.5958      2.00000
    121       4.5402      0.00000
    122       4.5402      0.00000
 k-point     9 :       0.3333    0.3333    0.5000
  band No.  band energies     occupation
    119       1.5538      2.00000
    120       1.5538      2.00000
    121       4.5026      0.00000
    122       4.5026      0.00000
 k-point    10 :      -0.3333    0.3333    0.5000
  band No.  band energies     occupation
    119       1.5663      2.00000
    120       1.5663      2.00000
    121       4.5267      0.00000
    122       4.5267      0.00000
 k-point    11 :       0.2500    0.0000    0.0000
  band No.  band energies     occupation
    119       1.6030      2.00000
    120       1.6947      2.00000
    121       4.4289      0.00000
    122       4.5359      0.00000
 k-point    12 :       0.5000    0.0000    0.0000
  band No.  band energies     occupation
    119       1.5918      2.00000
    120       1.6777      2.00000
    121       4.3889      0.00000
    122       4.4816      0.00000
```

The valence top lies at (0.25, 0, 0) and the conduction bottom at (0.5, 0, 0), so the gap is 4.3889 − 1.6947 = 2.694 eV. Among these points the least direct gap is 2.711 eV, at (0.5, 0, 0). At the same settings the hybrid thus changes the gap by +1.049 eV. Those settings, with no rVV10, a lower cutoff and fewer points, take the gap from r²SCAN+rVV10's 1.646 to 1.645 eV, which no error bar here covers. Against the gap of the spectrum's own bands, HSE06's lies 2.6942 − 1.6464 = 1.0478 eV higher. Moving all their empty levels up by that puts their least direct gap at 1.659 + 1.048 = 2.71 eV.

For an error bar both were run again on a 2×2×1 mesh. First r²SCAN, then HSE06:

```
 k-point     5 :       0.2500    0.0000    0.0000
  band No.  band energies     occupation
    119       2.5183      2.00000
    120       2.5885      2.00000
    121       4.2787      0.00000
    122       4.3765      0.00000
 k-point     2 :       0.5000    0.0000    0.0000
  band No.  band energies     occupation
    119       2.5137      2.00000
    120       2.5761      2.00000
    121       4.2346      0.00000
    122       4.3336      0.00000
```

```
 k-point     5 :       0.2500    0.0000    0.0000
  band No.  band energies     occupation
    119       1.6026      2.00000
    120       1.6943      2.00000
    121       4.4294      0.00000
    122       4.5356      0.00000
 k-point     2 :       0.5000    0.0000    0.0000
  band No.  band energies     occupation
    119       1.5911      2.00000
    120       1.6769      2.00000
    121       4.3901      0.00000
    122       4.4827      0.00000
```

Here the gaps are 4.2346 − 2.5885 = 1.646 eV and 4.3901 − 1.6943 = 2.696 eV, so the hybrid's change is +1.050 eV. HSE06's gaps on the two meshes differ by |2.6942 − 2.6958| = 0.0016 eV.

Heavy atoms' orbitals make up part of the band edges, so r²SCAN was also run with spinors and spin–orbit coupling, self-consistently on a 2×2×1 mesh with the band edges' own points added. Without the coupling it gave edges that are already printed above. These are the edges with it, where each level holds one electron.

```
 k-point     5 :       0.2500    0.0000    0.0000
  band No.  band energies     occupation
    237       2.5161      1.00000
    238       2.5404      1.00000
    239       2.5828      1.00000
    240       2.6126      1.00000
    241       4.1830      0.00000
    242       4.2455      0.00000
    243       4.2687      0.00000
    244       4.3414      0.00000
```

The gap goes from 4.2346 − 2.5885 = 1.646 eV to 4.1830 − 2.6126 = 1.570 eV, a change of -0.076 eV. Added to HSE06's gap, that gives 2.62 eV. The spectrum below leaves the coupling out.

#### Which transitions are allowed

A transition's oscillator strength along an axis is f = ΔE |r|² / (ħ²/2m), with r the dipole between its two states, read from VASP's file WAVEDER. It is added up over degenerate levels, for one spin. ħ²/2m is 3.810 eV Å². Here and below, physical constants are CODATA's. V1 is the highest filled band and C1 the lowest empty one. Here a transition counts as allowed if f reaches 0.05 along some axis, as forbidden if it stays under 0.001, and as weak in between. These are the lowest at the points of the further run, among those from at most the 11 highest filled bands to at most the 7 lowest empty ones, with r²SCAN+rVV10's own energies.

At (0.5, 0, 0):

| ΔE (eV) | From | To | r² along x, y, z (Å²) | f along x | f along y | f along z | Kind |
| --- | --- | --- | --- | --- | --- | --- | --- |
| 1.659 | V1 (Cu d 82% and Cl p 12%) | C1 (Te p 52%, Cl p 25% and Cu d 13%) | 0.0784, 0.0000, 0.0252 | 0.0341 | 0.0000 | 0.0110 | weak |
| 1.721 | V2 (Cu d 83% and Cl p 12%) | C1 (Te p 52%, Cl p 25% and Cu d 13%) | 0.0000, 0.0164, 0.0000 | 0.0000 | 0.0074 | 0.0000 | weak |
| 1.761 | V1 (Cu d 82% and Cl p 12%) | C2 (Te p 49%, Cl p 27% and Cu d 14%) | 0.0000, 0.0155, 0.0000 | 0.0000 | 0.0072 | 0.0000 | weak |
| 1.784 | V3 (Cu d 81% and Cl p 11%) | C1 (Te p 52%, Cl p 25% and Cu d 13%) | 0.0002, 0.0000, 0.0024 | 0.0001 | 0.0000 | 0.0011 | weak |
| 1.823 | V2 (Cu d 83% and Cl p 12%) | C2 (Te p 49%, Cl p 27% and Cu d 14%) | 0.0033, 0.0000, 0.0023 | 0.0016 | 0.0000 | 0.0011 | weak |
| 1.886 | V3 (Cu d 81% and Cl p 11%) | C2 (Te p 49%, Cl p 27% and Cu d 14%) | 0.0000, 0.0055, 0.0000 | 0.0000 | 0.0027 | 0.0000 | weak |
| 1.932 | V4 (Cu d 87% and Cl p 10%) | C1 (Te p 52%, Cl p 25% and Cu d 13%) | 0.0000, 0.0020, 0.0000 | 0.0000 | 0.0010 | 0.0000 | forbidden |
| 1.944 | V5 (Cu d 89%) | C1 (Te p 52%, Cl p 25% and Cu d 13%) | 0.0229, 0.0000, 0.0260 | 0.0117 | 0.0000 | 0.0133 | weak |
| 1.974 | V6 (Cu d 86%) | C1 (Te p 52%, Cl p 25% and Cu d 13%) | 0.0000, 0.0049, 0.0000 | 0.0000 | 0.0025 | 0.0000 | weak |
| 1.999 | V7 (Cu d 81%) | C1 (Te p 52%, Cl p 25% and Cu d 13%) | 0.0000, 0.0284, 0.0000 | 0.0000 | 0.0149 | 0.0000 | weak |
| 2.034 | V4 (Cu d 87% and Cl p 10%) | C2 (Te p 49%, Cl p 27% and Cu d 14%) | 0.0168, 0.0000, 0.0047 | 0.0090 | 0.0000 | 0.0025 | weak |
| 2.047 | V5 (Cu d 89%) | C2 (Te p 49%, Cl p 27% and Cu d 14%) | 0.0000, 0.0009, 0.0000 | 0.0000 | 0.0005 | 0.0000 | forbidden |

At (0.25, 0, 0):

| ΔE (eV) | From | To | r² along x, y, z (Å²) | f along x | f along y | f along z | Kind |
| --- | --- | --- | --- | --- | --- | --- | --- |
| 1.693 | V1 (Cu d 81% and Cl p 13%) | C1 (Te p 53%, Cl p 25% and Cu d 13%) | 0.0062, 0.0046, 0.0168 | 0.0027 | 0.0021 | 0.0075 | weak |
| 1.763 | V2 (Cu d 83% and Cl p 12%) | C1 (Te p 53%, Cl p 25% and Cu d 13%) | 0.0044, 0.0069, 0.0024 | 0.0020 | 0.0032 | 0.0011 | weak |
| 1.791 | V1 (Cu d 81% and Cl p 13%) | C2 (Te p 48%, Cl p 26% and Cu d 15%) | 0.0038, 0.0002, 0.0040 | 0.0018 | 0.0001 | 0.0019 | weak |
| 1.846 | V3 (Cu d 82% and Cl p 11%) | C1 (Te p 53%, Cl p 25% and Cu d 13%) | 0.0027, 0.0063, 0.0006 | 0.0013 | 0.0030 | 0.0003 | weak |
| 1.860 | V2 (Cu d 83% and Cl p 12%) | C2 (Te p 48%, Cl p 26% and Cu d 15%) | 0.0119, 0.0037, 0.0001 | 0.0058 | 0.0018 | 0.0000 | weak |
| 1.905 | V4 (Cu d 85% and Cl p 10%) | C1 (Te p 53%, Cl p 25% and Cu d 13%) | 0.0013, 0.0053, 0.0001 | 0.0007 | 0.0027 | 0.0000 | weak |
| 1.943 | V3 (Cu d 82% and Cl p 11%) | C2 (Te p 48%, Cl p 26% and Cu d 15%) | 0.0009, 0.0002, 0.0024 | 0.0004 | 0.0001 | 0.0012 | weak |
| 1.956 | V5 (Cu d 84%) | C1 (Te p 53%, Cl p 25% and Cu d 13%) | 0.0058, 0.0199, 0.0268 | 0.0030 | 0.0102 | 0.0138 | weak |
| 2.002 | V4 (Cu d 85% and Cl p 10%) | C2 (Te p 48%, Cl p 26% and Cu d 15%) | 0.0097, 0.0014, 0.0106 | 0.0051 | 0.0008 | 0.0056 | weak |
| 2.038 | V6 (Cu d 89%) | C1 (Te p 53%, Cl p 25% and Cu d 13%) | 0.0004, 0.0000, 0.0022 | 0.0002 | 0.0000 | 0.0012 | weak |
| 2.053 | V5 (Cu d 84%) | C2 (Te p 48%, Cl p 26% and Cu d 15%) | 0.0002, 0.0445, 0.0009 | 0.0001 | 0.0240 | 0.0005 | weak |
| 2.065 | V1 (Cu d 81% and Cl p 13%) | C3 (Te p 57% and Cl p 27%) | 0.0070, 0.0157, 0.0100 | 0.0038 | 0.0085 | 0.0054 | weak |

At Γ:

| ΔE (eV) | From | To | r² along x, y, z (Å²) | f along x | f along y | f along z | Kind |
| --- | --- | --- | --- | --- | --- | --- | --- |
| 1.748 | V1 (Cu d 83% and Cl p 13%) | C1 (Te p 54%, Cl p 25% and Cu d 13%) | 0.0000, 0.0264, 0.0000 | 0.0000 | 0.0121 | 0.0000 | weak |
| 1.759 | V2 (Cu d 77% and Cl p 13%) | C1 (Te p 54%, Cl p 25% and Cu d 13%) | 0.0016, 0.0000, 0.0160 | 0.0008 | 0.0000 | 0.0074 | weak |
| 1.848 | V3 (Cu d 87% and Cl p 11%) | C1 (Te p 54%, Cl p 25% and Cu d 13%) | 0.0021, 0.0000, 0.0066 | 0.0010 | 0.0000 | 0.0032 | weak |
| 1.865 | V4 (Cu d 85% and Cl p 12%) | C1 (Te p 54%, Cl p 25% and Cu d 13%) | 0.0000, 0.0027, 0.0000 | 0.0000 | 0.0013 | 0.0000 | weak |
| 1.874 | V1 (Cu d 83% and Cl p 13%) | C2 (Te p 49%, Cl p 24% and Cu d 17%) | 0.1922, 0.0000, 0.0339 | 0.0945 | 0.0000 | 0.0167 | allowed |
| 1.884 | V2 (Cu d 77% and Cl p 13%) | C2 (Te p 49%, Cl p 24% and Cu d 17%) | 0.0000, 0.0010, 0.0000 | 0.0000 | 0.0005 | 0.0000 | forbidden |
| 1.914 | V5 (Cu d 79% and Cl p 10%) | C1 (Te p 54%, Cl p 25% and Cu d 13%) | 0.0000, 0.0453, 0.0000 | 0.0000 | 0.0227 | 0.0000 | weak |
| 1.973 | V3 (Cu d 87% and Cl p 11%) | C2 (Te p 49%, Cl p 24% and Cu d 17%) | 0.0000, 0.0344, 0.0000 | 0.0000 | 0.0178 | 0.0000 | weak |
| 1.990 | V4 (Cu d 85% and Cl p 12%) | C2 (Te p 49%, Cl p 24% and Cu d 17%) | 0.0002, 0.0000, 0.0008 | 0.0001 | 0.0000 | 0.0004 | forbidden |
| 2.039 | V5 (Cu d 79% and Cl p 10%) | C2 (Te p 49%, Cl p 24% and Cu d 17%) | 0.0222, 0.0000, 0.0011 | 0.0119 | 0.0000 | 0.0006 | weak |
| 2.060 | V1 (Cu d 83% and Cl p 13%) | C3 (Te p 56% and Cl p 27%) | 0.0000, 0.0403, 0.0000 | 0.0000 | 0.0218 | 0.0000 | weak |
| 2.060 | V6 (Cu d 90%) | C1 (Te p 54%, Cl p 25% and Cu d 13%) | 0.0057, 0.0000, 0.0027 | 0.0031 | 0.0000 | 0.0015 | weak |

The lowest transition, at (0.5, 0, 0), goes from Cu d 82% and Cl p 12% to Te p 52%, Cl p 25% and Cu d 13%. It is weak, with f = 0.034 along x. The lowest allowed one at the points listed lies 0.215 eV higher, at Γ.

#### The spectrum

These are rows of VASP's imaginary part, every 0.1 eV and then every 0.5, on the 4×4×2 mesh, from just under the gap, before any shift.

```
  frequency dependent IMAGINARY DIELECTRIC FUNCTION (independent particle, no local field effects) density-density
     E(ev)      X         Y         Z        XY        YZ        ZX
    1.400000    0.000000    0.000000    0.000000    0.000000    0.000000    0.000000
    1.500000    0.000000    0.000000    0.000000    0.000000    0.000000    0.000000
    1.600000    0.000000    0.000000    0.000000    0.000000    0.000000    0.000000
    1.700000    0.069904    0.008507    0.023631    0.000000    0.000000    0.032161
    1.800000    0.799290    0.275890    0.395608    0.000000    0.000000    0.379647
    1.900000    0.871722    0.963445    0.513928    0.000000    0.000000    0.262395
    2.000000    0.581898    0.528603    0.438304    0.000000    0.000000    0.084433
    2.100000    2.019898    2.506575    1.103363    0.000000    0.000000    0.716575
    2.200000    2.060989    2.411555    1.113052    0.000000    0.000000    0.809677
    2.300000    3.750502    3.499695    1.856628    0.000000    0.000000    1.280147
    2.400000    1.537294    1.761988    1.206994    0.000000    0.000000    0.784641
    2.500000    2.070483    4.058965    2.296527    0.000000    0.000000    1.322081
    2.600000    1.860423    2.770579    1.761583    0.000000    0.000000    0.438386
    2.700000    1.594698    3.197101    1.071321    0.000000    0.000000    0.462649
    2.800000    2.799375    2.081697    1.082892    0.000000    0.000000    0.610611
    2.900000    3.819867    3.487736    0.926677    0.000000    0.000000    0.113623
    3.000000    2.077297    2.532920    1.571839    0.000000    0.000000   -0.222696
    3.100000    2.828433    4.699017    2.787232    0.000000    0.000000   -0.885224
    3.200000    4.750734    3.753465    2.183976    0.000000    0.000000   -0.518198
    3.300000    3.014199    2.177246    1.625944    0.000000    0.000000   -1.292150
    3.400000    1.626209    2.293809    1.216195    0.000000    0.000000   -0.476574
    3.500000    1.045356    1.130622    1.206129    0.000000    0.000000   -0.135400
    3.600000    1.019047    1.817740    1.312002    0.000000    0.000000    0.158765
    3.700000    0.593585    0.588847    0.759488    0.000000    0.000000    0.000988
    3.800000    1.422630    0.464351    0.716778    0.000000    0.000000    0.127225
    3.900000    1.072264    0.234926    0.584359    0.000000    0.000000   -0.026660
    4.000000    7.960943    0.754296    1.328400    0.000000    0.000000    1.729691
    4.100000    1.382840    1.158435    1.060749    0.000000    0.000000   -0.165133
    4.200000    1.159856    1.736272    1.338041    0.000000    0.000000   -0.154003
    4.300000    4.127687    5.885344    2.285980    0.000000    0.000000    0.456108
    4.400000    7.301072    6.992742    3.151941    0.000000    0.000000    1.376648
    4.500000    2.207057    1.703990    1.801115    0.000000    0.000000    0.009820
    4.600000    1.790470    3.828616    1.979000    0.000000    0.000000   -0.260318
    4.700000    1.664715    7.396767    1.961581    0.000000    0.000000    0.090319
    4.800000    1.806448   13.426390    2.764569    0.000000    0.000000    0.122051
    4.900000    2.205177    3.165129    1.890313    0.000000    0.000000    0.209507
    5.000000    2.981414    4.471896    2.233832    0.000000    0.000000    0.827753
    5.100000    2.831040    3.668334    2.025820    0.000000    0.000000    0.746542
    5.200000    3.765008    4.895990    2.391401    0.000000    0.000000    1.107937
    5.300000    4.829439    5.860343    3.468871    0.000000    0.000000    1.172205
    5.400000    4.295686    5.324008    2.968858    0.000000    0.000000    0.343499
    5.500000    3.229098    4.154155    2.395188    0.000000    0.000000    0.331697
    5.600000    3.895808    3.878308    2.178927    0.000000    0.000000    0.159936
    5.700000    4.590424    4.453353    2.433067    0.000000    0.000000    0.359652
    5.800000    3.481225    2.863966    1.813372    0.000000    0.000000    0.301528
    5.900000    4.195935    3.319842    2.250262    0.000000    0.000000    0.101078
    6.000000    4.348558    3.539387    2.917065    0.000000    0.000000    0.208163
    6.100000    3.758786    3.784821    2.797637    0.000000    0.000000    0.489045
    6.200000    3.022127    3.106312    2.431033    0.000000    0.000000    0.154297
    6.300000    2.978023    2.929791    2.537151    0.000000    0.000000    0.194823
    6.400000    2.923305    2.619162    2.814246    0.000000    0.000000   -0.138502
    6.500000    3.524621    2.792116    3.083344    0.000000    0.000000    0.182286
    6.600000    2.981736    2.607845    2.394051    0.000000    0.000000    0.267128
    6.700000    3.559094    3.073354    2.792642    0.000000    0.000000    0.247466
    6.800000    2.327531    2.077197    2.328490    0.000000    0.000000   -0.187738
    6.900000    2.842104    2.553762    2.575284    0.000000    0.000000   -0.133192
    7.000000    3.255834    2.764529    2.772324    0.000000    0.000000   -0.000970
    7.100000    3.530534    2.808006    2.652681    0.000000    0.000000    0.107238
    7.200000    3.495948    2.628185    2.796894    0.000000    0.000000    0.221064
    7.300000    2.835157    2.271727    2.940232    0.000000    0.000000    0.261063
    7.400000    2.564150    2.703464    3.017384    0.000000    0.000000   -0.038833
    7.500000    3.255168    2.666814    2.509553    0.000000    0.000000   -0.270225
    7.600000    2.793785    2.839433    2.666841    0.000000    0.000000   -0.176611
    7.700000    2.658231    2.585712    2.379850    0.000000    0.000000    0.157070
    7.800000    2.590755    2.842116    2.816001    0.000000    0.000000    0.101891
    7.900000    2.033689    2.342329    2.559595    0.000000    0.000000    0.113297
    8.000000    2.631377    2.291064    2.823799    0.000000    0.000000    0.373604
    8.100000    2.608684    2.276629    2.394793    0.000000    0.000000    0.248055
    8.200000    3.014765    2.525473    2.373206    0.000000    0.000000    0.338282
    8.300000    3.089815    2.333959    2.332202    0.000000    0.000000    0.414264
    8.400000    3.952417    2.725374    2.847144    0.000000    0.000000    0.305071
    8.500000    3.323115    2.518863    2.716855    0.000000    0.000000    0.240456
    8.600000    3.102896    2.773741    2.514545    0.000000    0.000000   -0.060639
    8.700000    3.118273    2.798404    2.745908    0.000000    0.000000   -0.025405
    8.800000    3.192220    2.928267    2.949864    0.000000    0.000000    0.045831
    8.900000    3.207755    3.078308    3.051858    0.000000    0.000000    0.211475
    9.000000    3.452199    2.827713    3.315923    0.000000    0.000000    0.385619
    9.100000    3.578026    3.074606    3.347613    0.000000    0.000000    0.157578
    9.200000    3.665412    3.116680    2.963569    0.000000    0.000000    0.243923
    9.300000    4.419093    3.809270    3.650852    0.000000    0.000000    0.659542
    9.400000    3.882156    3.357200    3.336048    0.000000    0.000000    0.354859
    9.500000    4.032061    3.679466    3.939107    0.000000    0.000000    0.147385
    9.600000    3.790214    3.598004    3.623207    0.000000    0.000000   -0.082550
    9.700000    4.024216    3.886089    3.776868    0.000000    0.000000   -0.077260
    9.800000    3.830456    3.855187    3.781853    0.000000    0.000000   -0.259193
    9.900000    3.855975    4.015780    3.461788    0.000000    0.000000   -0.076185
   10.000000    3.092817    3.393192    3.215927    0.000000    0.000000   -0.123662
   10.100000    3.875943    3.988070    3.739020    0.000000    0.000000   -0.204834
   10.200000    3.183524    3.148452    3.343869    0.000000    0.000000    0.009749
   10.300000    3.726933    3.383281    3.587261    0.000000    0.000000   -0.186020
   10.400000    3.675823    3.390019    3.328009    0.000000    0.000000   -0.075385
   10.500000    4.031069    3.771520    4.369173    0.000000    0.000000   -0.094568
   10.600000    3.550613    3.437923    3.407032    0.000000    0.000000    0.037240
   10.700000    3.597938    3.651813    3.693618    0.000000    0.000000   -0.201551
   10.800000    3.371663    3.366178    3.690713    0.000000    0.000000   -0.056935
   10.900000    3.357424    3.254000    3.779827    0.000000    0.000000   -0.067096
   11.000000    3.756945    3.378018    3.725937    0.000000    0.000000   -0.174491
   11.100000    3.466222    3.163355    3.499711    0.000000    0.000000   -0.030086
   11.200000    3.456411    3.304190    3.560334    0.000000    0.000000   -0.014709
   11.300000    2.969011    2.874332    3.165007    0.000000    0.000000   -0.023845
   11.400000    3.570731    3.192368    3.700382    0.000000    0.000000   -0.055886
   11.500000    3.151048    3.019692    3.671313    0.000000    0.000000   -0.078379
   11.600000    3.125930    3.261575    3.826869    0.000000    0.000000   -0.137701
   12.000000    2.957571    3.038582    3.320714    0.000000    0.000000   -0.243170
   12.500000    2.576747    2.651584    2.836184    0.000000    0.000000   -0.218798
   13.000000    2.855918    2.735662    2.911699    0.000000    0.000000   -0.216551
   13.500000    1.868786    1.953986    2.252907    0.000000    0.000000   -0.104916
   14.000000    2.025221    1.998504    2.132108    0.000000    0.000000   -0.041211
   14.500000    1.540453    1.578743    1.724933    0.000000    0.000000   -0.008698
   15.000000    1.566851    1.472177    1.694245    0.000000    0.000000    0.013579
   15.500000    1.319649    1.317153    1.462982    0.000000    0.000000   -0.038019
   16.000000    1.206527    1.145836    1.211868    0.000000    0.000000   -0.011032
   16.500000    1.112970    1.053085    1.219484    0.000000    0.000000   -0.039902
   17.000000    0.967433    0.967117    1.068408    0.000000    0.000000   -0.023812
   17.500000    0.847334    0.915686    0.893190    0.000000    0.000000   -0.002287
   18.000000    0.792714    0.857209    0.896039    0.000000    0.000000    0.042350
   18.500000    0.785097    0.756653    0.837036    0.000000    0.000000    0.012987
   19.000000    0.759192    0.664666    0.800007    0.000000    0.000000   -0.036224
   19.500000    0.673769    0.604967    0.673697    0.000000    0.000000   -0.046299
   20.000000    0.569223    0.551012    0.616024    0.000000    0.000000   -0.022236
   20.500000    0.541398    0.531759    0.562040    0.000000    0.000000   -0.001295
   21.000000    0.474273    0.462116    0.477041    0.000000    0.000000   -0.009810
   21.500000    0.427714    0.446432    0.447981    0.000000    0.000000   -0.011097
   22.000000    0.388010    0.423028    0.402564    0.000000    0.000000   -0.001567
   22.500000    0.340298    0.357645    0.380036    0.000000    0.000000   -0.013415
   23.000000    0.291372    0.343956    0.335156    0.000000    0.000000   -0.007707
   23.500000    0.251469    0.291317    0.322594    0.000000    0.000000   -0.001902
```

Every transition under 30 eV was moved up by the 1.048 eV that brings the gap to HSE06's, with its dipole kept, and ε₁ was found again. That takes the mean static permittivity from 4.71 to 4.12, with principal values from 3.64 to 4.42.

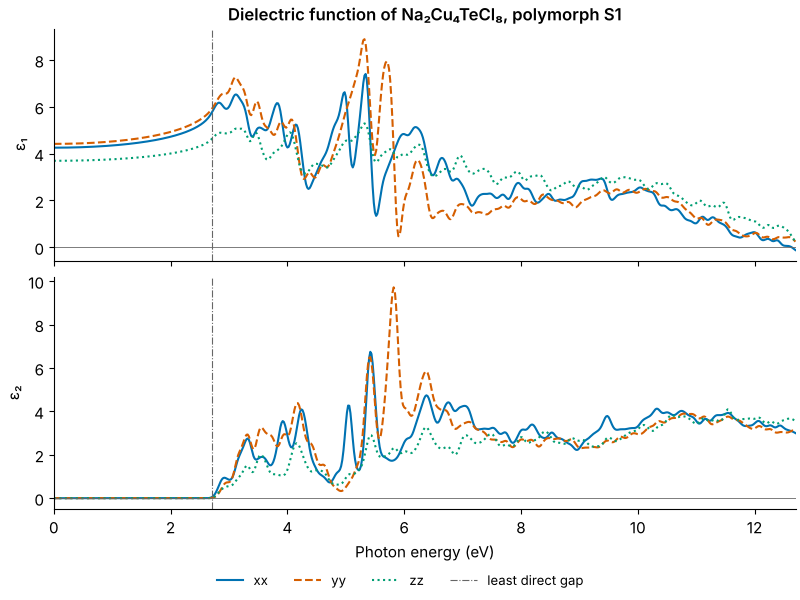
The real (top) and imaginary (bottom) diagonal parts of the dielectric tensor from independent transitions in r²SCAN+rVV10, moved up by 1.05 eV to HSE06's gap, smoothed by 0.05 eV.

The table gives the tensor that results, in the axes above, each value as a mean over 0.02 eV. The complex index is n + ik = √ε, the absorption coefficient is α = 4πk/λ, and the reflectance face on is |(√ε − 1)/(√ε + 1)|². In the table n, k and α are those of the mean of the tensor's diagonal, and R is the mean over its three principal polarisations.

| Energy (eV) | ε₁ xx | ε₁ yy | ε₁ zz | ε₁ xz | ε₂ xx | ε₂ yy | ε₂ zz | ε₂ xz | n | k | α (1/µm) | R (%) |
| --- | --- | --- | --- | --- | --- | --- | --- | --- | --- | --- | --- | --- |
| 0.0 | 4.25 | 4.42 | 3.69 | 0.18 | 0.00 | 0.00 | 0.00 | 0.00 | 2.030 | 0.000 | 0.00 | 11.5 |
| 0.5 | 4.28 | 4.44 | 3.71 | 0.19 | 0.00 | 0.00 | 0.00 | 0.00 | 2.035 | 0.000 | 0.00 | 11.6 |
| 1.0 | 4.35 | 4.52 | 3.76 | 0.20 | 0.00 | 0.00 | 0.00 | 0.00 | 2.052 | 0.000 | 0.00 | 11.8 |
| 1.5 | 4.48 | 4.67 | 3.85 | 0.22 | 0.00 | 0.00 | 0.00 | 0.00 | 2.082 | 0.000 | 0.00 | 12.3 |
| 1.8 | 4.61 | 4.81 | 3.93 | 0.24 | 0.00 | 0.00 | 0.00 | 0.00 | 2.109 | 0.000 | 0.00 | 12.7 |
| 1.9 | 4.66 | 4.86 | 3.97 | 0.25 | 0.00 | 0.00 | 0.00 | 0.00 | 2.121 | 0.000 | 0.00 | 12.9 |
| 2.0 | 4.72 | 4.93 | 4.00 | 0.26 | 0.00 | 0.00 | 0.00 | 0.00 | 2.133 | 0.000 | 0.00 | 13.0 |
| 2.1 | 4.79 | 5.00 | 4.05 | 0.27 | 0.00 | 0.00 | 0.00 | 0.00 | 2.148 | 0.000 | 0.00 | 13.2 |
| 2.2 | 4.87 | 5.09 | 4.10 | 0.29 | 0.00 | 0.00 | 0.00 | 0.00 | 2.164 | 0.000 | 0.00 | 13.5 |
| 2.3 | 4.96 | 5.18 | 4.16 | 0.31 | 0.00 | 0.00 | 0.00 | 0.00 | 2.183 | 0.000 | 0.00 | 13.8 |
| 2.4 | 5.07 | 5.30 | 4.23 | 0.33 | 0.00 | 0.00 | 0.00 | 0.00 | 2.206 | 0.000 | 0.00 | 14.1 |
| 2.5 | 5.21 | 5.44 | 4.31 | 0.36 | 0.00 | 0.00 | 0.00 | 0.00 | 2.233 | 0.000 | 0.00 | 14.5 |
| 2.6 | 5.40 | 5.62 | 4.42 | 0.41 | 0.00 | 0.00 | 0.00 | 0.00 | 2.268 | 0.000 | 0.00 | 15.0 |
| 2.7 | 5.69 | 5.86 | 4.59 | 0.50 | 0.00 | 0.00 | 0.00 | 0.00 | 2.320 | 0.000 | 0.00 | 15.7 |
| 2.8 | 6.25 | 6.31 | 4.92 | 0.70 | 0.31 | 0.10 | 0.16 | 0.16 | 2.414 | 0.039 | 1.12 | 17.0 |
| 2.9 | 5.98 | 6.71 | 4.89 | 0.44 | 1.12 | 0.62 | 0.48 | 0.36 | 2.425 | 0.153 | 4.50 | 17.4 |
| 3.0 | 5.92 | 6.57 | 4.91 | 0.44 | 0.81 | 0.63 | 0.58 | 0.24 | 2.413 | 0.139 | 4.23 | 17.2 |
| 3.1 | 6.89 | 7.75 | 5.25 | 0.91 | 1.16 | 1.24 | 0.63 | 0.33 | 2.582 | 0.195 | 6.13 | 19.5 |
| 3.2 | 6.21 | 6.85 | 5.01 | 0.64 | 2.08 | 2.01 | 0.92 | 0.66 | 2.478 | 0.337 | 10.94 | 18.7 |
| 3.3 | 5.80 | 6.51 | 4.98 | 0.31 | 2.85 | 3.16 | 1.67 | 1.15 | 2.456 | 0.521 | 17.43 | 19.6 |
| 3.4 | 4.29 | 5.28 | 4.58 | 0.01 | 1.62 | 1.82 | 0.73 | 0.46 | 2.194 | 0.317 | 10.91 | 15.0 |
| 3.5 | 5.24 | 6.81 | 5.02 | 0.10 | 1.90 | 3.29 | 2.10 | 1.15 | 2.437 | 0.498 | 17.68 | 19.3 |
| 3.6 | 5.16 | 5.26 | 3.98 | -0.72 | 1.94 | 2.99 | 1.82 | 0.87 | 2.247 | 0.501 | 18.27 | 17.1 |
| 3.7 | 5.17 | 5.05 | 3.76 | -0.25 | 1.21 | 2.93 | 0.97 | 0.05 | 2.194 | 0.389 | 14.57 | 15.3 |
| 3.8 | 6.10 | 4.38 | 4.02 | -0.44 | 1.72 | 1.99 | 1.12 | 0.78 | 2.228 | 0.362 | 13.93 | 15.6 |
| 3.9 | 5.73 | 5.62 | 4.22 | -0.92 | 4.04 | 2.83 | 1.06 | 0.07 | 2.347 | 0.563 | 22.26 | 18.3 |
| 4.0 | 3.84 | 4.58 | 4.84 | -0.90 | 2.73 | 2.38 | 1.14 | 0.11 | 2.157 | 0.483 | 19.58 | 15.8 |
| 4.1 | 5.03 | 5.65 | 4.76 | -0.92 | 2.04 | 4.06 | 2.48 | -0.46 | 2.349 | 0.609 | 25.31 | 18.7 |
| 4.2 | 5.28 | 3.62 | 3.46 | -0.18 | 4.10 | 4.56 | 2.53 | -1.03 | 2.200 | 0.848 | 36.10 | 19.6 |
| 4.3 | 2.78 | 2.78 | 3.18 | -0.26 | 3.85 | 2.72 | 1.53 | -0.70 | 1.855 | 0.728 | 31.71 | 14.7 |
| 4.4 | 2.58 | 3.39 | 3.44 | 0.55 | 1.74 | 2.88 | 1.07 | -0.52 | 1.844 | 0.514 | 22.94 | 12.4 |
| 4.5 | 3.05 | 2.74 | 3.57 | 0.75 | 1.19 | 1.72 | 1.37 | -0.40 | 1.809 | 0.394 | 17.97 | 10.5 |
| 4.6 | 3.83 | 3.79 | 3.57 | 0.67 | 1.05 | 1.63 | 1.26 | 0.23 | 1.960 | 0.336 | 15.65 | 11.6 |
| 4.7 | 4.18 | 3.17 | 3.32 | 0.35 | 0.62 | 1.06 | 0.81 | 0.06 | 1.898 | 0.218 | 10.40 | 10.1 |
| 4.8 | 5.36 | 4.19 | 3.83 | 0.47 | 0.93 | 0.57 | 0.55 | 0.01 | 2.117 | 0.162 | 7.87 | 13.0 |
| 4.9 | 5.40 | 4.84 | 4.13 | 0.46 | 1.07 | 0.27 | 0.56 | -0.08 | 2.194 | 0.144 | 7.17 | 14.1 |
| 5.0 | 7.67 | 5.87 | 4.66 | 1.01 | 2.89 | 0.48 | 0.97 | 0.47 | 2.480 | 0.291 | 14.74 | 18.3 |
| 5.1 | 1.77 | 6.50 | 4.42 | -0.52 | 2.29 | 0.72 | 1.05 | 0.09 | 2.082 | 0.325 | 16.80 | 15.0 |
| 5.2 | 4.65 | 7.33 | 4.83 | 0.24 | 1.25 | 1.58 | 1.24 | -0.11 | 2.384 | 0.285 | 15.00 | 17.1 |
| 5.3 | 7.29 | 9.49 | 5.36 | 0.89 | 1.15 | 2.14 | 1.47 | -0.28 | 2.732 | 0.290 | 15.60 | 21.7 |
| 5.4 | 6.49 | 6.59 | 4.89 | 0.80 | 8.38 | 7.54 | 3.21 | 1.63 | 2.715 | 1.175 | 64.28 | 27.6 |
| 5.5 | 0.31 | 2.27 | 3.25 | -0.84 | 4.64 | 4.10 | 2.40 | 0.70 | 1.752 | 1.060 | 59.11 | 21.5 |
| 5.6 | 2.47 | 6.87 | 4.00 | -0.24 | 1.83 | 2.34 | 1.82 | -0.15 | 2.159 | 0.463 | 26.26 | 15.1 |
| 5.7 | 3.14 | 8.13 | 4.01 | 0.35 | 1.95 | 5.39 | 1.90 | -0.09 | 2.350 | 0.655 | 37.86 | 18.1 |
| 5.8 | 3.92 | 6.80 | 4.30 | 0.35 | 1.70 | 10.36 | 2.34 | 0.22 | 2.444 | 0.982 | 57.72 | 21.9 |
| 5.9 | 4.62 | -1.33 | 3.69 | 0.46 | 1.80 | 5.55 | 1.90 | 0.00 | 1.760 | 0.876 | 52.41 | 22.4 |
| 6.0 | 4.93 | 2.56 | 4.06 | 0.78 | 2.59 | 4.25 | 2.23 | 0.58 | 2.091 | 0.723 | 43.94 | 17.8 |
| 6.1 | 4.62 | 2.39 | 3.88 | 0.36 | 2.59 | 3.54 | 1.99 | 0.56 | 2.019 | 0.670 | 41.41 | 16.3 |
| 6.2 | 5.20 | 3.86 | 4.30 | 0.31 | 3.51 | 4.14 | 2.30 | 1.21 | 2.236 | 0.742 | 46.62 | 19.1 |
| 6.3 | 4.95 | 3.41 | 4.49 | -0.07 | 4.20 | 5.44 | 2.98 | 0.98 | 2.268 | 0.928 | 59.25 | 21.8 |
| 6.4 | 3.53 | 1.89 | 3.26 | -0.78 | 5.21 | 6.38 | 3.44 | 1.15 | 2.083 | 1.202 | 78.00 | 24.4 |
| 6.5 | 2.87 | 1.08 | 2.97 | -0.49 | 3.88 | 4.36 | 2.66 | 0.41 | 1.817 | 0.999 | 65.79 | 19.6 |
| 6.6 | 4.03 | 1.54 | 3.17 | -0.43 | 3.37 | 4.24 | 2.31 | 0.23 | 1.913 | 0.864 | 57.80 | 18.1 |
| 6.7 | 3.82 | 1.78 | 3.42 | -0.13 | 4.29 | 4.15 | 2.33 | 0.15 | 1.961 | 0.915 | 62.15 | 19.0 |
| 6.8 | 2.61 | 0.93 | 2.98 | -0.39 | 4.76 | 3.64 | 2.38 | 0.62 | 1.785 | 1.007 | 69.39 | 19.5 |
| 6.9 | 3.38 | 1.97 | 3.79 | -0.41 | 4.06 | 3.18 | 1.87 | 0.25 | 1.917 | 0.792 | 55.42 | 16.8 |
| 7.0 | 2.80 | 1.96 | 3.96 | -0.18 | 4.21 | 3.42 | 3.04 | -0.02 | 1.937 | 0.918 | 65.13 | 18.7 |
| 7.1 | 2.19 | 1.89 | 3.28 | -0.03 | 4.24 | 3.40 | 2.83 | 0.43 | 1.833 | 0.952 | 68.53 | 18.3 |
| 7.2 | 1.84 | 1.32 | 3.12 | -0.44 | 3.06 | 3.05 | 2.47 | 0.31 | 1.679 | 0.851 | 62.11 | 16.0 |
| 7.3 | 2.19 | 1.40 | 3.24 | -0.29 | 3.29 | 3.23 | 2.65 | 0.15 | 1.745 | 0.875 | 64.77 | 16.7 |
| 7.4 | 2.21 | 1.28 | 3.40 | -0.44 | 3.39 | 3.13 | 2.85 | 0.08 | 1.757 | 0.889 | 66.65 | 17.2 |
| 7.5 | 2.44 | 1.68 | 3.01 | -0.08 | 3.29 | 2.69 | 3.10 | -0.08 | 1.765 | 0.858 | 65.23 | 15.9 |
| 7.6 | 2.01 | 1.61 | 2.63 | -0.15 | 2.93 | 2.71 | 2.35 | 0.21 | 1.654 | 0.806 | 62.12 | 14.3 |
| 7.7 | 2.52 | 1.98 | 3.09 | -0.26 | 2.90 | 2.45 | 2.31 | 0.33 | 1.750 | 0.730 | 57.00 | 13.8 |
| 7.8 | 1.82 | 1.46 | 2.86 | -0.55 | 2.62 | 2.43 | 2.33 | 0.08 | 1.620 | 0.759 | 60.02 | 13.6 |
| 7.9 | 2.71 | 2.12 | 3.18 | -0.17 | 2.57 | 2.45 | 2.43 | -0.23 | 1.777 | 0.699 | 55.94 | 13.4 |
| 8.0 | 2.77 | 2.13 | 3.15 | -0.03 | 3.31 | 2.84 | 3.08 | -0.11 | 1.839 | 0.836 | 67.78 | 16.1 |
| 8.1 | 2.58 | 2.04 | 2.92 | 0.02 | 2.88 | 2.43 | 2.33 | 0.02 | 1.745 | 0.730 | 59.93 | 13.6 |
| 8.2 | 2.15 | 1.78 | 3.02 | -0.02 | 3.47 | 2.73 | 2.64 | 0.17 | 1.741 | 0.847 | 70.37 | 15.7 |
| 8.3 | 1.82 | 1.89 | 3.09 | -0.11 | 2.83 | 2.20 | 2.63 | 0.17 | 1.685 | 0.757 | 63.71 | 13.7 |
| 8.4 | 2.09 | 2.21 | 2.82 | -0.34 | 2.78 | 2.88 | 3.21 | 0.15 | 1.756 | 0.842 | 71.68 | 15.5 |
| 8.5 | 2.56 | 2.02 | 2.34 | -0.27 | 3.06 | 2.85 | 2.93 | -0.22 | 1.739 | 0.848 | 73.04 | 15.4 |
| 8.6 | 1.95 | 2.09 | 2.67 | 0.03 | 2.59 | 2.68 | 2.46 | -0.22 | 1.680 | 0.766 | 66.78 | 13.6 |
| 8.7 | 2.06 | 1.86 | 2.55 | 0.24 | 2.80 | 2.75 | 2.52 | 0.00 | 1.674 | 0.803 | 70.77 | 14.3 |
| 8.8 | 2.11 | 2.04 | 2.95 | 0.05 | 2.42 | 2.55 | 2.59 | 0.13 | 1.706 | 0.738 | 65.86 | 13.4 |
| 8.9 | 2.02 | 1.61 | 2.56 | 0.09 | 2.35 | 2.78 | 2.85 | 0.05 | 1.648 | 0.807 | 72.78 | 14.1 |
| 9.0 | 2.80 | 1.88 | 2.66 | 0.19 | 2.19 | 2.25 | 2.54 | 0.23 | 1.706 | 0.682 | 62.17 | 12.5 |
| 9.1 | 2.76 | 2.05 | 2.38 | -0.01 | 2.72 | 2.40 | 2.72 | 0.36 | 1.723 | 0.759 | 69.98 | 13.8 |
| 9.2 | 2.96 | 2.23 | 2.58 | -0.01 | 2.91 | 2.31 | 2.35 | 0.30 | 1.761 | 0.717 | 66.83 | 13.4 |
| 9.3 | 2.88 | 2.18 | 2.76 | -0.07 | 3.07 | 2.26 | 2.42 | 0.39 | 1.772 | 0.729 | 68.71 | 13.7 |
| 9.4 | 3.05 | 2.54 | 3.09 | -0.25 | 3.32 | 2.47 | 2.37 | 0.38 | 1.852 | 0.734 | 69.90 | 14.7 |
| 9.5 | 1.95 | 2.20 | 2.76 | -0.30 | 4.03 | 2.72 | 2.91 | 0.25 | 1.769 | 0.911 | 87.68 | 16.9 |
| 9.6 | 2.08 | 2.46 | 2.68 | -0.43 | 3.11 | 2.51 | 2.63 | 0.11 | 1.741 | 0.789 | 76.80 | 14.7 |
| 9.7 | 2.28 | 2.39 | 3.04 | -0.19 | 3.27 | 2.98 | 2.78 | -0.08 | 1.807 | 0.833 | 81.91 | 15.8 |
| 9.8 | 2.37 | 2.47 | 3.02 | -0.06 | 3.18 | 2.66 | 2.99 | -0.06 | 1.810 | 0.812 | 80.69 | 15.4 |
| 9.9 | 2.35 | 2.44 | 2.91 | 0.06 | 3.27 | 3.02 | 3.14 | 0.12 | 1.820 | 0.863 | 86.63 | 16.3 |
| 10.0 | 2.55 | 2.24 | 2.92 | -0.01 | 3.16 | 2.90 | 3.08 | 0.33 | 1.811 | 0.841 | 85.23 | 15.9 |
| 10.1 | 2.38 | 2.43 | 2.60 | -0.24 | 3.72 | 3.05 | 3.49 | 0.34 | 1.829 | 0.935 | 95.67 | 17.6 |
| 10.2 | 2.28 | 2.36 | 2.39 | -0.15 | 3.82 | 3.48 | 3.19 | 0.16 | 1.809 | 0.966 | 99.85 | 18.0 |
| 10.3 | 2.37 | 2.54 | 2.88 | -0.04 | 4.20 | 3.40 | 3.05 | 0.44 | 1.871 | 0.949 | 99.06 | 18.2 |
| 10.4 | 1.69 | 2.01 | 2.61 | -0.49 | 3.79 | 3.53 | 3.29 | 0.39 | 1.763 | 1.003 | 105.73 | 18.7 |
| 10.5 | 1.70 | 2.20 | 2.80 | -0.56 | 4.08 | 3.51 | 3.61 | 0.12 | 1.814 | 1.029 | 109.46 | 19.5 |
| 10.6 | 1.54 | 1.93 | 2.20 | -0.58 | 3.70 | 3.74 | 3.91 | 0.08 | 1.750 | 1.082 | 116.23 | 20.1 |
| 10.7 | 1.71 | 2.05 | 2.29 | -0.47 | 4.00 | 3.77 | 3.71 | -0.15 | 1.781 | 1.074 | 116.48 | 20.0 |
| 10.8 | 1.20 | 1.61 | 1.96 | -0.45 | 4.01 | 3.90 | 3.75 | -0.16 | 1.701 | 1.142 | 125.01 | 21.1 |
| 10.9 | 1.19 | 1.53 | 1.76 | -0.18 | 3.72 | 3.80 | 3.59 | -0.12 | 1.657 | 1.118 | 123.47 | 20.3 |
| 11.0 | 0.87 | 1.12 | 1.85 | -0.25 | 3.62 | 3.81 | 3.39 | -0.16 | 1.597 | 1.129 | 125.86 | 20.6 |
| 11.1 | 1.54 | 1.42 | 2.04 | -0.23 | 3.53 | 3.76 | 3.86 | -0.18 | 1.694 | 1.097 | 123.38 | 20.0 |
| 11.2 | 0.93 | 0.71 | 1.66 | -0.10 | 3.58 | 3.61 | 3.52 | -0.09 | 1.554 | 1.149 | 130.40 | 21.0 |
| 11.3 | 1.48 | 1.21 | 1.87 | -0.26 | 3.93 | 3.44 | 3.73 | 0.00 | 1.662 | 1.114 | 127.62 | 20.3 |
| 11.4 | 1.05 | 1.15 | 1.61 | -0.12 | 3.87 | 3.61 | 3.46 | -0.15 | 1.601 | 1.139 | 131.55 | 20.6 |
| 11.5 | 0.96 | 1.10 | 2.10 | -0.13 | 3.86 | 3.77 | 4.06 | -0.11 | 1.663 | 1.172 | 136.61 | 21.7 |
| 11.6 | 0.40 | 0.58 | 0.81 | -0.07 | 3.93 | 3.76 | 3.91 | 0.01 | 1.501 | 1.288 | 151.40 | 24.2 |
| 11.7 | 0.50 | 0.72 | 1.36 | -0.27 | 3.69 | 3.70 | 3.66 | 0.04 | 1.523 | 1.209 | 143.36 | 22.4 |
| 11.8 | 0.46 | 0.50 | 1.28 | -0.10 | 3.22 | 3.46 | 3.63 | -0.10 | 1.460 | 1.177 | 140.81 | 21.7 |
| 11.9 | 0.61 | 0.47 | 1.23 | -0.17 | 3.37 | 3.24 | 3.68 | -0.04 | 1.464 | 1.171 | 141.28 | 21.5 |
| 12.0 | 0.80 | 0.67 | 1.14 | -0.17 | 3.37 | 3.10 | 3.57 | -0.16 | 1.471 | 1.138 | 138.37 | 20.6 |
| 12.1 | 0.25 | 0.40 | 0.82 | -0.03 | 3.54 | 3.45 | 3.86 | 0.09 | 1.439 | 1.257 | 154.11 | 23.6 |
| 12.2 | 0.37 | 0.49 | 0.91 | -0.11 | 3.19 | 3.10 | 3.29 | 0.02 | 1.385 | 1.153 | 142.54 | 21.2 |
| 12.3 | 0.12 | 0.25 | 0.72 | -0.19 | 3.47 | 3.23 | 3.74 | 0.07 | 1.389 | 1.252 | 156.05 | 23.8 |
| 12.4 | 0.56 | 0.57 | 1.13 | -0.20 | 3.39 | 3.01 | 3.42 | -0.08 | 1.434 | 1.142 | 143.52 | 20.8 |
| 12.5 | 0.02 | 0.44 | 0.88 | -0.21 | 3.14 | 3.00 | 3.58 | -0.14 | 1.364 | 1.188 | 150.56 | 22.4 |
| 12.6 | 0.03 | 0.49 | 0.63 | -0.19 | 3.08 | 2.93 | 3.63 | -0.16 | 1.345 | 1.195 | 152.59 | 22.5 |
| 12.7 | -0.19 | 0.15 | 0.13 | -0.11 | 2.92 | 3.07 | 3.42 | -0.03 | 1.258 | 1.247 | 160.46 | 24.5 |
| 13.0 | -0.05 | 0.21 | 0.58 | -0.24 | 2.61 | 2.68 | 2.78 | -0.14 | 1.215 | 1.108 | 146.00 | 21.1 |
| 13.5 | -0.18 | -0.24 | -0.13 | -0.11 | 2.52 | 2.83 | 3.07 | -0.21 | 1.146 | 1.223 | 167.34 | 25.0 |
| 14.0 | 0.05 | -0.18 | -0.18 | 0.06 | 2.49 | 2.61 | 2.75 | -0.26 | 1.122 | 1.166 | 165.51 | 23.4 |
| 14.5 | -1.15 | -0.56 | -0.66 | -0.03 | 2.24 | 2.04 | 2.51 | -0.03 | 0.897 | 1.262 | 185.41 | 31.0 |
| 15.0 | -0.40 | -0.52 | -0.56 | 0.05 | 2.09 | 2.03 | 2.29 | -0.11 | 0.922 | 1.159 | 176.22 | 26.8 |
| 15.5 | -0.60 | -0.62 | -0.58 | 0.09 | 1.79 | 1.74 | 1.92 | -0.04 | 0.810 | 1.122 | 176.23 | 28.6 |
| 16.0 | -0.47 | -0.44 | -0.45 | 0.00 | 1.67 | 1.46 | 1.68 | 0.03 | 0.778 | 1.029 | 166.94 | 26.3 |
| 16.5 | -0.43 | -0.54 | -0.46 | 0.01 | 1.33 | 1.40 | 1.52 | -0.04 | 0.713 | 0.994 | 166.26 | 27.3 |
| 17.0 | -0.36 | -0.37 | -0.44 | 0.00 | 1.25 | 1.20 | 1.30 | -0.01 | 0.677 | 0.921 | 158.61 | 26.0 |
| 17.5 | -0.29 | -0.28 | -0.30 | 0.01 | 1.11 | 1.06 | 1.21 | -0.04 | 0.659 | 0.853 | 151.22 | 24.3 |
| 18.0 | -0.24 | -0.19 | -0.31 | 0.03 | 0.91 | 0.95 | 1.03 | -0.01 | 0.611 | 0.788 | 143.83 | 24.0 |
| 18.5 | -0.24 | -0.15 | -0.28 | -0.01 | 0.91 | 0.90 | 0.94 | 0.02 | 0.600 | 0.762 | 142.93 | 23.6 |
| 19.0 | -0.19 | -0.16 | -0.15 | 0.02 | 0.84 | 0.93 | 0.92 | 0.03 | 0.611 | 0.735 | 141.45 | 22.1 |
| 19.5 | -0.13 | -0.11 | -0.10 | -0.02 | 0.74 | 0.78 | 0.82 | 0.01 | 0.580 | 0.672 | 132.82 | 21.4 |
| 20.0 | -0.06 | -0.14 | -0.07 | -0.01 | 0.66 | 0.64 | 0.73 | -0.03 | 0.545 | 0.623 | 126.28 | 21.6 |
| 20.5 | -0.05 | -0.05 | -0.07 | -0.02 | 0.62 | 0.58 | 0.63 | -0.02 | 0.527 | 0.578 | 120.14 | 20.9 |
| 21.0 | -0.07 | 0.00 | -0.08 | -0.03 | 0.58 | 0.58 | 0.66 | -0.01 | 0.529 | 0.575 | 122.46 | 20.8 |
| 21.5 | -0.02 | 0.02 | -0.01 | 0.00 | 0.53 | 0.54 | 0.55 | -0.01 | 0.519 | 0.521 | 113.55 | 19.5 |
| 22.0 | 0.03 | 0.05 | -0.01 | 0.01 | 0.46 | 0.48 | 0.52 | -0.01 | 0.507 | 0.480 | 106.98 | 18.9 |
| 22.5 | 0.04 | 0.10 | 0.06 | -0.02 | 0.40 | 0.42 | 0.43 | 0.00 | 0.495 | 0.423 | 96.45 | 18.0 |
| 23.0 | 0.08 | 0.12 | 0.08 | 0.01 | 0.39 | 0.44 | 0.40 | -0.01 | 0.507 | 0.407 | 94.87 | 16.9 |
| 23.5 | 0.11 | 0.14 | 0.14 | 0.00 | 0.35 | 0.37 | 0.38 | -0.01 | 0.508 | 0.360 | 85.84 | 15.5 |
| 24.0 | 0.13 | 0.16 | 0.14 | 0.00 | 0.31 | 0.34 | 0.35 | -0.01 | 0.501 | 0.333 | 81.00 | 15.3 |
| 24.5 | 0.17 | 0.17 | 0.16 | 0.00 | 0.25 | 0.29 | 0.31 | 0.00 | 0.498 | 0.285 | 70.72 | 14.3 |

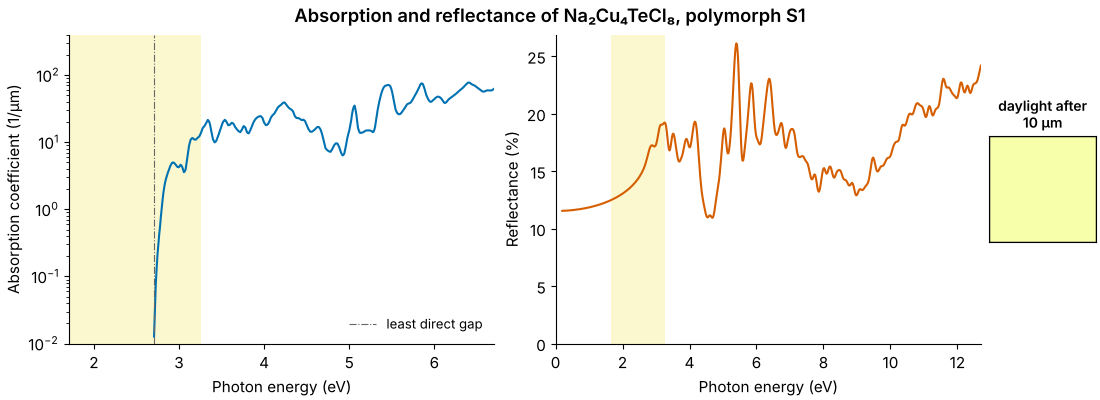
The absorption coefficient of the mean permittivity (left), and the reflectance face on as a mean over polarisations, smoothed by 0.05 eV (middle), moved up by 1.05 eV to HSE06's gap. Yellow marks the visible range. The square is the colour of daylight after 10 µm of the crystal, with no loss to reflection.

Daylight that has passed 10 µm of the crystal has the CIELAB coordinates L* 100, a* -19, b* 42, which is yellow-green. With no shift it has L* 0, a* 0, b* 0, which is black. Daylight and the eye are the CIE's standards, D65 and the observer of 1931.

These are the most prominent peaks of the mean ε₂ between bands below 13 eV, after smoothing by 0.1 eV. The shares are those of the transitions within 0.25 eV of each, by the shells on which they start and end.

| Energy (eV) | ε₂ | Largest shares |
| --- | --- | --- |
| 4.20 | 3.08 | Cu d → Te p 30%, Cu d → Cl p 23% and Cu d → Cu d 16% |
| 5.42 | 4.10 | Cl p → Te p 18%, Cu d → Cl p 11% and Cu d → Cu s 11% |
| 5.82 | 3.88 | Cl p → Te p 28%, Cl p → Cl p 15% and Cu d → Cu s 9% |
| 6.38 | 4.22 | Cl p → Te p 23%, Cl p → Cl p 12% and Cu d → Cu s 12% |
| 10.76 | 3.83 | Cl p → Cu s 13%, Cl p → Cu p 11% and Cl p → Cl p 10% |

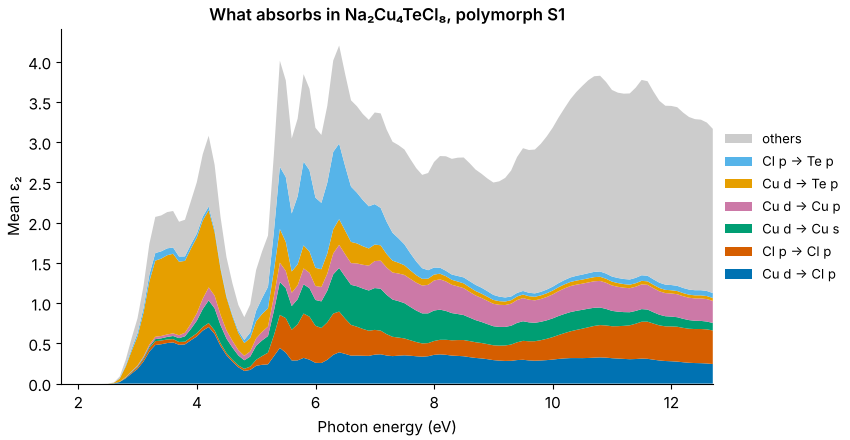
The mean ε₂, moved up by 1.05 eV to HSE06's gap, smoothed by 0.1 eV and split by the shells on which its transitions start and end. The shares are those at the coarser mesh's points, by the states' weights in the atoms' spheres.

#### Energy loss and films

A fast electron loses energy in proportion to −Im(1/ε), which peaks at a plasmon, where ε₁ passes through zero. A peak at which ε₁ stays far from zero comes from transitions between bands, and the main plasmon can lie above the range shown. Local fields, which are left out, move such peaks, and transitions above 30 eV count here only by their static part. The curve is highest near the end of its range, and isn't reliable there, since local fields can damp such a rise strongly and the calculated bands are running out.

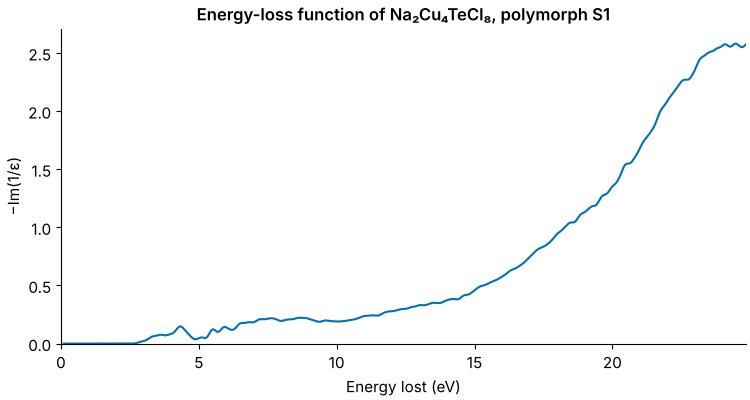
The loss function of the mean permittivity, as fast electrons would see it at small angles, moved up by 1.05 eV to HSE06's gap, smoothed by 0.1 eV.

A free-standing film of thickness d passes the share |(1 − r²) e^(iδ) / (1 − r² e^(2iδ))|² of the light, with r = (√ε − 1)/(√ε + 1) and δ = 2π √ε d/λ. The table gives it in %, for the mean permittivity.

| Wavelength (nm) | 50 nm | 200 nm | 1000 nm |
| --- | --- | --- | --- |
| 193 | 1.9 | 0.0 | 0.0 |
| 248 | 38.7 | 3.7 | 0.0 |
| 355 | 29.3 | 2.5 | 0.0 |
| 405 | 45.6 | 28.3 | 2.0 |
| 486 | 55.4 | 85.9 | 69.9 |
| 589 | 63.0 | 58.9 | 68.8 |
| 656 | 67.1 | 70.0 | 59.9 |
| 1064 | 83.2 | 79.2 | 91.3 |
| 1550 | 91.1 | 62.5 | 66.7 |
| 2500 | 96.3 | 69.7 | 66.5 |

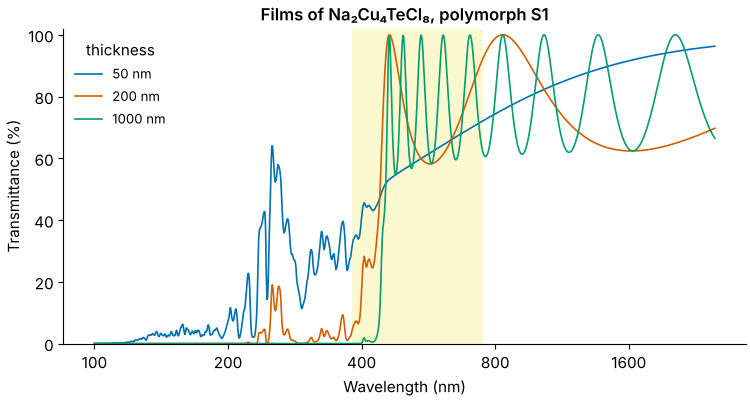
The transmittance of free-standing films of fine grains, with their interference fringes, moved up by 1.05 eV to HSE06's gap. Yellow marks the visible range.

#### Refractive index

Under the gap the principal indices are the roots of the tensor's eigenvalues, and the birefringence is the greatest less the least. The lattice's part, which lowers the index in the infrared, is left out.

| Wavelength (nm) | Least | Middle | Greatest | Mean | Birefringence |
| --- | --- | --- | --- | --- | --- |
| 486 | 2.056 | 2.332 | 2.350 | 2.246 | 0.295 |
| 589 | 1.990 | 2.210 | 2.237 | 2.146 | 0.247 |
| 656 | 1.971 | 2.176 | 2.204 | 2.117 | 0.233 |
| 1064 | 1.929 | 2.109 | 2.136 | 2.058 | 0.207 |
| 1550 | 1.917 | 2.091 | 2.117 | 2.042 | 0.200 |
| 2500 | 1.911 | 2.082 | 2.108 | 2.034 | 0.196 |
| 5000 | 1.909 | 2.077 | 2.103 | 2.030 | 0.195 |

The Abbe number is (n₅₈₉ − 1)/(n₄₈₆ − n₆₅₆) = 1.1458/0.12903 = 9. Infrared phonons and excitons, which are missing, would both lower it.

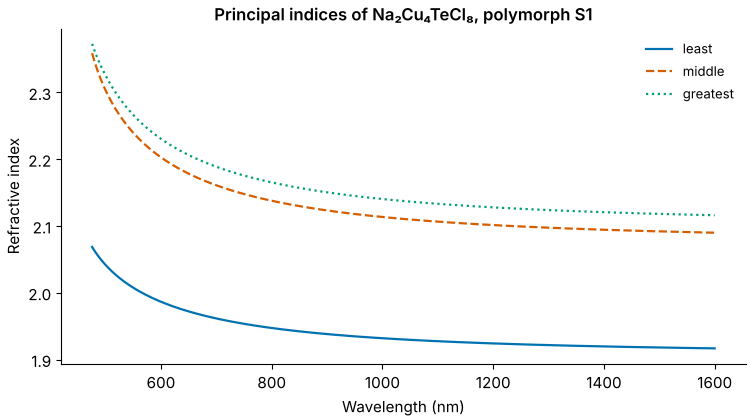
The three principal refractive indices where the crystal doesn't absorb by direct transitions, moved up by 1.05 eV to HSE06's gap. The lattice's part is left out.

Up to 2.03 eV the mean permittivity fits Sellmeier's form n² = 2.7984 + 1.3242 λ²/(λ² − 0.09389), with λ in µm, and misses by 3.0e-04 as a root mean square. From it come the group index, n − λ dn/dλ, and the dispersion of the group velocity, λ³/(2πc²) d²n/dλ². The lattice's part, which turns the dispersion negative in the infrared, is left out.

| Wavelength (nm) | Index | Group index | Dispersion (fs²/mm) |
| --- | --- | --- | --- |
| 656 | 2.119 | 2.342 | 1039 |
| 1064 | 2.060 | 2.123 | 398 |
| 1550 | 2.044 | 2.071 | 237 |
| 2500 | 2.035 | 2.045 | 136 |

#### Excitons

The gap is indirect, so this is the exciton between the two band edges, and not the one that light makes directly. The band structure's run gave the edges' curvatures along x, y and z, as inverse masses in units of the free electron's: 0.199, 0.189, 0.289 for holes and 0.378, 0.357, 0.367 for electrons. Their means are 0.226 and 0.367, so the reduced mass is μ = 1/(0.226 + 0.367) = 1.686. With the electronic permittivity ε = 4.12, the hydrogen model binds an exciton by 13.606 eV × μ/ε² = 1350 meV, at a radius of 0.529 Å × ε/μ = 1.3 Å. That radius is under 8 Å, the least at which the model is trusted here, so the number only says that the exciton is tightly bound.

#### As a solar absorber

A film of thickness d with a mirror behind it absorbs the share 1 − exp(−2αd) of each energy in the standard spectrum AM1.5G (ASTM G173, 1000 W/m²), which gives its short-circuit current J. Its dark current is taken as the emission of a perfect absorber with its gap of 2.6942 eV, without spin–orbit coupling, at 300 K: J₀ = 2πq (kT)³ (x² + 2x + 2) exp(−x)/(h³c²) = 1.66e-39 mA/cm², with q the electron's charge and x the gap over kT. So a weak edge lowers the current, and isn't allowed to raise the open-circuit voltage, V = kT ln(J/J₀ + 1)/q. The efficiency is the greatest power on the diode's curve, J × V × the fill factor, over the sunlight's. All the sunlight above the gap would give 4.1 mA/cm² and 8.9%, which is Shockley and Queisser's limit. Defects, reflection and transport are left out.

| Thickness (nm) | J (mA/cm²) | Share of the light above the gap (%) | V (V) | Fill factor | Efficiency (%) |
| --- | --- | --- | --- | --- | --- |
| 50 | 1.60 | 39 | 2.320 | 0.939 | 3.5 |
| 100 | 2.23 | 55 | 2.329 | 0.940 | 4.9 |
| 200 | 2.77 | 68 | 2.335 | 0.940 | 6.1 |
| 500 | 3.24 | 80 | 2.339 | 0.940 | 7.1 |
| 1000 | 3.43 | 85 | 2.340 | 0.940 | 7.5 |
| 2000 | 3.58 | 88 | 2.341 | 0.940 | 7.9 |
| 5000 | 3.73 | 92 | 2.342 | 0.940 | 8.2 |

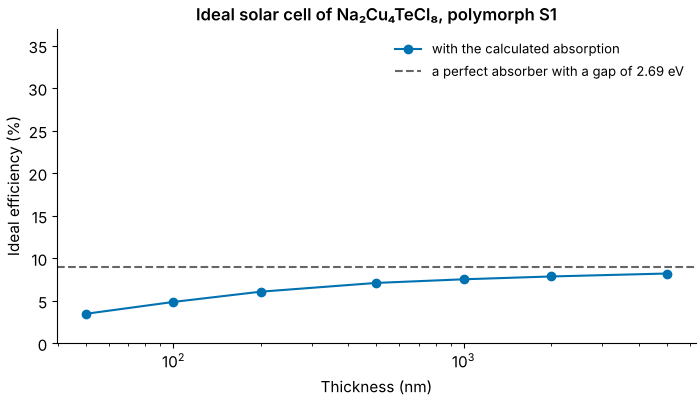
An ideal solar cell's efficiency against the film's thickness, with two passes of the light and a perfect absorber's dark current.

#### Error bars

Each value was found again from the coarser mesh's spectrum, and with the gap raised by its own error bar. Its error bar is the root of the sum of the two changes' squares. That covers the sampling of the Brillouin zone alone. The last column has each value with r²SCAN+rVV10's own gap, and so shows how much it hangs on the functional. Neither covers excitons, local fields or the lattice's motion.

|  | Finer mesh | Coarser mesh | Gap raised by its error bar | ± | With no shift |
| --- | --- | --- | --- | --- | --- |
| Mean electronic permittivity after the shift | 4.122 | 4.162 | 4.122 | 0.040 | 4.713 |
| Least principal permittivity | 3.639 | 3.666 | 3.639 | 0.027 | 4.075 |
| Greatest principal permittivity | 4.417 | 4.486 | 4.416 | 0.069 | 5.101 |
| Mean index at 589 nm | 2.1458 | 2.1562 | 2.1454 | 0.0105 | – |
| Birefringence at 589 nm without local fields | 0.2468 | 0.2568 | 0.2466 | 0.0100 | – |
| Abbe number | 8.9 | 8.8 | 8.9 | 0.0 | – |
| Energy at which absorption first reaches 1 per µm (eV) | 2.796 | 2.756 | 2.797 | 0.039 | 1.766 |
| Absorption 0.5 eV above the least direct gap (1/µm) | 11.19 | 12.20 | 11.20 | 1.01 | 7.37 |
| Absorption 1 eV above the least direct gap (1/µm) | 14.41 | 19.71 | 14.44 | 5.30 | 9.92 |
| Ideal solar efficiency of a 500 nm film (%) | 7.11 | 7.64 | 7.09 | 0.53 | 25.47 |
| Ideal solar efficiency of a 2 µm film (%) | 7.87 | 8.41 | 7.84 | 0.55 | 27.50 |
| Solar limit of a perfect absorber with the same gap (%) | 8.93 | 8.93 | 8.90 | 0.03 | 30.01 |
| Reflectance at 589 nm (%) | 13.26 | 13.41 | 13.25 | 0.15 | 19.77 |

The error bar of HSE06's gaps is the 0.0016 eV between its two meshes, and covers the mesh alone.

#### Limits

The shift rests on HSE06. Another hybrid can give another gap, which the error bars don't cover.

The exciton's radius is too small for the hydrogen model, so its binding is only a rough size.

Local fields differ between the axes, so they can change the birefringence by far more than its error bar here. A self-consistent response to a field includes them, and this spectrum doesn't.



Further known sources of error: the limited number of empty bands.

## Carrier masses of Na2Cu4TeCl8 (S1)

The bands are VASP's, in r²SCAN, with a Hubbard U where the polymorph has one.

The values are those of state S1, which stands for the polymorph.

### The bands

The cell, in Å, is the one relaxed in r²SCAN+rVV10, with 30 atoms. Tensors below are in its Cartesian frame, directions in square brackets are the nearest short multiples of its vectors, within 8°, and k-points are fractions of its reciprocal vectors.

```
   -6.7646     0.0000    -0.1587
    0.3268     0.0000    -7.1637
    0.0000   -13.6728     0.0000
```

The density was found in r²SCAN without spin–orbit coupling, in VASP, with plane waves to 500 eV on a 4×4×2 mesh. rVV10, which serves the forces, is left out.

VASP printed these iterations, with the energy, its change and the residuals:

```
       N       E                     dE             d eps       ncg     rms          rms(c)
DAV:   1    -0.278571898888E+03   -0.27857E+03   -0.14035E+01  9180   0.320E+01    0.124E+01
DAV:   2    -0.277496739652E+03    0.10752E+01   -0.11564E+01  8175   0.484E+01    0.773E+00
DAV:   3    -0.277370680708E+03    0.12606E+00   -0.20526E+00  9150   0.128E+01    0.310E+00
DAV:   4    -0.277397334058E+03   -0.26653E-01   -0.41565E-01  9960   0.445E+00    0.227E+00
DAV:   5    -0.277390333250E+03    0.70008E-02   -0.89510E-02  8820   0.311E+00    0.824E-01
DAV:   6    -0.277389972885E+03    0.36036E-03   -0.21101E-02  9255   0.116E+00    0.413E-01
DAV:   7    -0.277390057727E+03   -0.84842E-04   -0.32465E-03  8925   0.420E-01    0.283E-01
DAV:   8    -0.277390034851E+03    0.22876E-04   -0.99480E-04  8415   0.343E-01    0.180E-01
DAV:   9    -0.277389917295E+03    0.11756E-03   -0.49128E-04  6120   0.169E-01    0.580E-02
DAV:  10    -0.277389882064E+03    0.35231E-04   -0.56564E-05  3900   0.843E-02    0.413E-02
DAV:  11    -0.277389875270E+03    0.67938E-05   -0.37012E-05  3900   0.643E-02    0.196E-02
DAV:  12    -0.277389872650E+03    0.26205E-05   -0.19664E-05  3900   0.272E-02
   1 F= -.27738987E+03 E0= -.27738987E+03  d E =-.544695E-16
```

Transport needs the bands' slopes within a few kT of each edge, which a uniform mesh smooths over where a valley is narrow. So the levels were found on a 6×6×4 mesh. No band bends sharply enough near an edge to need a finer spacing there. The mesh has 60 distinct k-points. 28 valence and 5 conduction bands come within 1.2 eV of the edges, and BoltzTraP2 fitted each by a Fourier series that reaches 101 Å in real space. The density, the levels and the fit took 890 s on 60 CPUs (AMD EPYC).

These are the levels in eV that VASP returned at those k-points, beginning with the nearest to either edge. V1 is the highest valence level and C1 the lowest conduction level.

| k | V3 | V2 | V1 | C1 | C2 | C3 |
| --- | --- | --- | --- | --- | --- | --- |
| (0.5, 0, 0) | 2.4523 | 2.5153 | 2.5770 | 4.2368 | 4.3360 | 4.7715 |
| (0.333, 0, 0) | 2.4407 | 2.5220 | 2.5852 | 4.2638 | 4.3555 | 4.6953 |
| (0.167, 0, 0) | 2.4410 | 2.5160 | 2.5843 | 4.2895 | 4.4030 | 4.6326 |
| (0.167, 0, 0.25) | 2.4421 | 2.5306 | 2.5767 | 4.3097 | 4.3883 | 4.6305 |
| (0.5, 0, 0.25) | 2.4429 | 2.5215 | 2.5656 | 4.2531 | 4.3233 | 4.7734 |
| (0.333, 0, 0.25) | 2.4359 | 2.5297 | 2.5750 | 4.2798 | 4.3447 | 4.7040 |
| (0, 0.5, 0) | 2.4146 | 2.4450 | 2.5744 | 4.3135 | 4.4680 | 4.6879 |
| (0.333, 0.167, 0) | 2.4411 | 2.4970 | 2.5678 | 4.2754 | 4.3552 | 4.7138 |
| (0, 0.333, 0) | 2.4264 | 2.4693 | 2.5666 | 4.3072 | 4.4642 | 4.6626 |
| (0.5, 0.167, 0) | 2.4326 | 2.4994 | 2.5614 | 4.2631 | 4.3508 | 4.7717 |
| (0.333, −0.167, 0) | 2.4245 | 2.5076 | 2.5649 | 4.2921 | 4.3851 | 4.6917 |
| (0.167, −0.167, 0) | 2.4529 | 2.5204 | 2.5647 | 4.3074 | 4.4271 | 4.6361 |
| (0.167, 0.167, 0) | 2.4334 | 2.4909 | 2.5631 | 4.2903 | 4.4062 | 4.6487 |
| (0.167, −0.167, 0.25) | 2.4323 | 2.5332 | 2.5588 | 4.3290 | 4.4125 | 4.6346 |
| (0.167, 0, 0.5) | 2.4355 | 2.5565 | 2.5565 | 4.3520 | 4.3520 | 4.6424 |
| (0.333, 0.167, 0.25) | 2.4371 | 2.5039 | 2.5551 | 4.2888 | 4.3456 | 4.7236 |
| (0.333, −0.167, 0.25) | 2.4196 | 2.5135 | 2.5543 | 4.3080 | 4.3736 | 4.6981 |
| (0.167, 0.167, 0.25) | 2.4402 | 2.4962 | 2.5514 | 4.3090 | 4.3903 | 4.6554 |
| (0.333, 0, 0.5) | 2.4167 | 2.5513 | 2.5513 | 4.3149 | 4.3149 | 4.7294 |
| (0.5, 0.167, 0.25) | 2.4276 | 2.5030 | 2.5486 | 4.2769 | 4.3393 | 4.7726 |
| (0, 0, 0.25) | 2.4526 | 2.5418 | 2.5507 | 4.3187 | 4.4062 | 4.5940 |
| (0, 0.167, 0) | 2.4424 | 2.5212 | 2.5496 | 4.2972 | 4.4415 | 4.6259 |
| (0.167, 0.333, 0) | 2.4158 | 2.4561 | 2.5495 | 4.3109 | 4.4249 | 4.6837 |
| (0, 0, 0.5) | 2.4568 | 2.5493 | 2.5493 | 4.3673 | 4.3673 | 4.6052 |
| (0, 0, 0) | 2.4503 | 2.5374 | 2.5486 | 4.2937 | 4.4217 | 4.6073 |
| (0, 0.167, 0.25) | 2.4414 | 2.5245 | 2.5484 | 4.3217 | 4.4222 | 4.6183 |
| (0, 0.333, 0.25) | 2.4283 | 2.4751 | 2.5478 | 4.3309 | 4.4417 | 4.6642 |
| (0, 0.5, 0.25) | 2.4189 | 2.4493 | 2.5473 | 4.3368 | 4.4463 | 4.6894 |
| (0.167, −0.167, 0.5) | 2.4046 | 2.5471 | 2.5471 | 4.3745 | 4.3745 | 4.6457 |
| (0.5, 0, 0.5) | 2.4109 | 2.5408 | 2.5408 | 4.2900 | 4.2900 | 4.7814 |
| (0.167, 0.5, 0) | 2.4251 | 2.4553 | 2.5398 | 4.3259 | 4.4474 | 4.7007 |
| (0, 0.167, 0.5) | 2.4318 | 2.5377 | 2.5377 | 4.3745 | 4.3745 | 4.6303 |
| (0.333, −0.167, 0.5) | 2.4009 | 2.5315 | 2.5315 | 4.3430 | 4.3430 | 4.7180 |
| (0.333, 0.333, 0) | 2.4167 | 2.4668 | 2.5313 | 4.3173 | 4.3771 | 4.7337 |
| (0.167, 0.333, 0.25) | 2.4206 | 2.4564 | 2.5284 | 4.3288 | 4.4097 | 4.6902 |
| (0.333, 0.167, 0.5) | 2.4157 | 2.5263 | 2.5263 | 4.3191 | 4.3191 | 4.7496 |
| (0.5, 0.333, 0) | 2.4112 | 2.4693 | 2.5261 | 4.3154 | 4.3751 | 4.7678 |
| (0.167, −0.333, 0) | 2.4476 | 2.5072 | 2.5248 | 4.3230 | 4.4533 | 4.6659 |
| (0.167, 0.167, 0.5) | 2.4401 | 2.5219 | 2.5219 | 4.3511 | 4.3511 | 4.6759 |
| (0.333, −0.333, 0) | 2.4357 | 2.4709 | 2.5217 | 4.3278 | 4.4119 | 4.7048 |
| (0.5, 0.167, 0.5) | 2.4044 | 2.5210 | 2.5210 | 4.3093 | 4.3093 | 4.7778 |
| (0.167, −0.333, 0.25) | 2.4320 | 2.5054 | 2.5199 | 4.3439 | 4.4358 | 4.6687 |
| (0.333, 0.333, 0.25) | 2.4192 | 2.4692 | 2.5193 | 4.3267 | 4.3694 | 4.7399 |
| (0.167, 0.5, 0.25) | 2.4284 | 2.4560 | 2.5186 | 4.3448 | 4.4309 | 4.7024 |
| (0.5, 0.333, 0.25) | 2.4078 | 2.4745 | 2.5180 | 4.3235 | 4.3662 | 4.7686 |
| (0.333, −0.333, 0.25) | 2.4171 | 2.4829 | 2.5147 | 4.3407 | 4.4001 | 4.7115 |
| (0.167, −0.333, 0.5) | 2.3941 | 2.5092 | 2.5092 | 4.3916 | 4.3916 | 4.6803 |
| (0, 0.333, 0.5) | 2.4119 | 2.5062 | 2.5062 | 4.3869 | 4.3869 | 4.6742 |
| (0.333, −0.333, 0.5) | 2.3829 | 2.4996 | 2.4996 | 4.3709 | 4.3709 | 4.7287 |
| (0.5, 0.333, 0.5) | 2.3866 | 2.4961 | 2.4961 | 4.3445 | 4.3445 | 4.7723 |
| (0.333, 0.5, 0) | 2.4333 | 2.4604 | 2.4954 | 4.3408 | 4.4052 | 4.7311 |
| (0.5, 0.5, 0.25) | 2.4053 | 2.4767 | 2.4951 | 4.3473 | 4.3762 | 4.7631 |
| (0.333, 0.5, 0.25) | 2.4178 | 2.4697 | 2.4942 | 4.3501 | 4.3956 | 4.7355 |
| (0.5, 0.5, 0) | 2.4270 | 2.4589 | 2.4936 | 4.3432 | 4.3833 | 4.7601 |
| (0.5, 0.5, 0.5) | 2.3733 | 2.4923 | 2.4923 | 4.3604 | 4.3604 | 4.7703 |
| (0.333, 0.333, 0.5) | 2.4027 | 2.4901 | 2.4901 | 4.3489 | 4.3489 | 4.7557 |
| (0.333, 0.5, 0.5) | 2.3837 | 2.4849 | 2.4849 | 4.3728 | 4.3728 | 4.7461 |
| (0, 0.5, 0.5) | 2.4218 | 2.4834 | 2.4834 | 4.3923 | 4.3923 | 4.6933 |
| (0.167, 0.333, 0.5) | 2.4275 | 2.4793 | 2.4793 | 4.3707 | 4.3707 | 4.7065 |
| (0.167, 0.5, 0.5) | 2.4138 | 2.4754 | 2.4754 | 4.3890 | 4.3890 | 4.7076 |

BoltzTraP2 returned 2.5913 eV for the valence band's top and 4.2369 eV for the conduction band's bottom. Their difference is a gap of 1.646 eV, against 1.646 eV in the run that relaxed the cell, which had rVV10 and other settings. A semilocal gap is too narrow, and a hybrid functional widens it by mixing in exact exchange. In separate runs in our DFT code, the dielectric-dependent hybrid of r²SCAN made this state's gap 1.862 eV wider than r²SCAN did, so for transport the two sides were moved that much further apart. That matters only for carriers that heat excites across it, and leaves the masses as they are.

A series can swing between its points, so 32 further k-points beside the edges were calculated and kept out of the fit:

| k | V1 calculated | V1 fitted | C1 calculated | C1 fitted |
| --- | --- | --- | --- | --- |
| (0.171, −0.012, −0.011) | 2.5852 | 2.5855 | 4.2901 | 4.2900 |
| (0.14, −0.009, 0.028) | 2.5806 | 2.5786 | 4.2917 | 4.2918 |
| (0.15, 0.032, −0.071) | 2.5793 | 2.5786 | 4.2904 | 4.2898 |
| (0.099, 0.059, 0.057) | 2.5668 | 2.5636 | 4.2913 | 4.2912 |
| (0.171, −0.012, 0.239) | 2.5782 | 2.5786 | 4.3087 | 4.3081 |
| (0.14, −0.009, 0.278) | 2.5726 | 2.5707 | 4.3174 | 4.3192 |
| (0.15, 0.032, 0.179) | 2.5761 | 2.5761 | 4.2997 | 4.2980 |
| (0.099, 0.059, 0.307) | 2.5594 | 2.5563 | 4.3223 | 4.3271 |
| (0.338, −0.012, −0.011) | 2.5846 | 2.5847 | 4.2636 | 4.2636 |
| (0.307, −0.009, 0.028) | 2.5868 | 2.5875 | 4.2709 | 4.2702 |
| (0.317, 0.032, −0.071) | 2.5848 | 2.5854 | 4.2676 | 4.2665 |
| (0.265, 0.059, 0.057) | 2.5849 | 2.5861 | 4.2773 | 4.2754 |
| (0.338, −0.012, 0.239) | 2.5753 | 2.5756 | 4.2784 | 4.2780 |
| (0.307, −0.009, 0.278) | 2.5748 | 2.5740 | 4.2905 | 4.2916 |
| (0.317, 0.032, 0.179) | 2.5802 | 2.5814 | 4.2746 | 4.2727 |
| (0.265, 0.059, 0.307) | 2.5706 | 2.5678 | 4.2998 | 4.3023 |
| (0.338, 0.155, −0.011) | 2.5697 | 2.5697 | 4.2723 | 4.2724 |
| (0.307, 0.158, 0.028) | 2.5699 | 2.5700 | 4.2780 | 4.2772 |
| (0.317, 0.199, −0.071) | 2.5608 | 2.5616 | 4.2854 | 4.2845 |
| (0.265, 0.226, 0.057) | 2.5560 | 2.5570 | 4.2955 | 4.2940 |
| (−0.495, −0.012, −0.011) | 2.5769 | 2.5769 | 4.2370 | 4.2370 |
| (0.474, −0.009, 0.028) | 2.5770 | 2.5771 | 4.2381 | 4.2380 |
| (0.484, 0.032, −0.071) | 2.5756 | 2.5760 | 4.2393 | 4.2387 |
| (0.432, 0.059, 0.057) | 2.5762 | 2.5765 | 4.2445 | 4.2445 |
| (−0.495, −0.012, 0.239) | 2.5664 | 2.5667 | 4.2519 | 4.2515 |
| (0.474, −0.009, 0.278) | 2.5633 | 2.5623 | 4.2576 | 4.2593 |
| (0.484, 0.032, 0.179) | 2.5704 | 2.5715 | 4.2465 | 4.2450 |
| (0.432, 0.059, 0.307) | 2.5602 | 2.5578 | 4.2665 | 4.2702 |
| (−0.495, 0.155, −0.011) | 2.5632 | 2.5632 | 4.2602 | 4.2601 |
| (0.474, 0.158, 0.028) | 2.5632 | 2.5634 | 4.2597 | 4.2599 |
| (0.484, 0.199, −0.071) | 2.5549 | 2.5559 | 4.2727 | 4.2723 |
| (0.432, 0.226, 0.057) | 2.5515 | 2.5530 | 4.2807 | 4.2812 |

Over all the bands, weighted by how near each level is to its edge, the root mean square miss is 1.6 meV. The series overshoots the calculated edges by 6 meV at most.

### Valleys and band edges

A valley is a minimum of a band's distance from the gap. Minima with a barrier of under 15 meV between them count as one valley, which is placed at a point of symmetry if it holds one, and its depth is that of its lowest point. These lie within 0.3 eV of their edge. Copies are those that symmetry makes, less any that are joined in that way, and more copies or bands hold more carriers at the same energy.

| Carriers | k | Depth (eV) | Copies | Bands |
| --- | --- | --- | --- | --- |
| holes | (0.5, 0, 0) | 0.000 | 1 | 1 |
| holes | (0, 0.5, 0) | 0.017 | 1 | 1 |
| holes | (0, 0, 0.5) | 0.033 | 1 | 1 |
| holes | (0, 0, 0.5) | 0.134 | 1 | 2 |
| holes | (0, 0, 0) | 0.209 | 1 | 1 |
| electrons | (0.5, 0, 0) | 0.000 | 1 | 1 |
| electrons | (0.5, 0, 0.5) | 0.053 | 1 | 1 |

The highest valence band is 0.11 eV wide among the calculated points, and the lowest conduction band 0.16 eV.

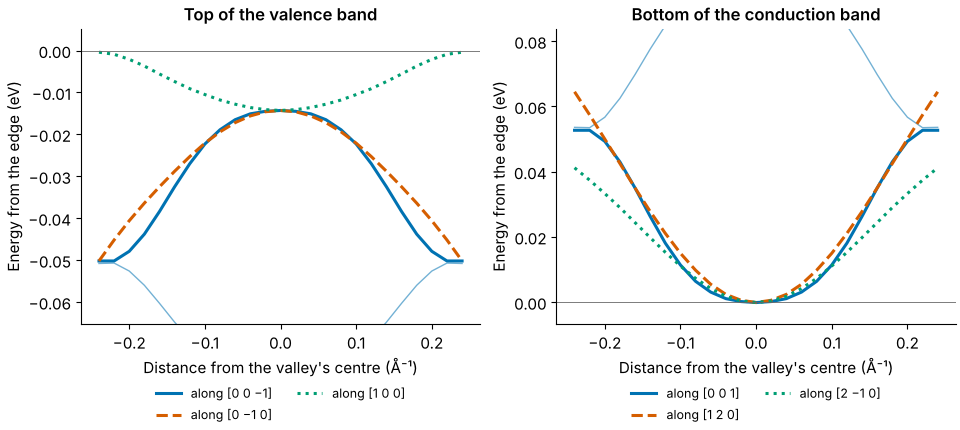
The interpolated bands of Na2Cu4TeCl8 (S1) near each edge, in r²SCAN, along the three principal axes of that side's conductivity. Thick lines are the band at the edge, and thin ones any of the next three that come into view. The two panels have their own scales.

The band at the holes' edge, in eV from that edge, through k = (0.5, 0, 0):

| Distance (Å⁻¹) | Along [0 0 −1] | Along [0 −1 0] | Along [1 0 0] |
| --- | --- | --- | --- |
| −0.24 | −0.0502 | −0.0502 | −0.0004 |
| −0.22 | −0.0502 | −0.0452 | −0.0009 |
| −0.20 | −0.0479 | −0.0406 | −0.0021 |
| −0.18 | −0.0438 | −0.0364 | −0.0037 |
| −0.16 | −0.0384 | −0.0325 | −0.0056 |
| −0.14 | −0.0325 | −0.0288 | −0.0074 |
| −0.12 | −0.0270 | −0.0253 | −0.0091 |
| −0.10 | −0.0223 | −0.0221 | −0.0105 |
| −0.08 | −0.0189 | −0.0194 | −0.0118 |
| −0.06 | −0.0165 | −0.0172 | −0.0128 |
| −0.04 | −0.0151 | −0.0156 | −0.0136 |
| −0.02 | −0.0145 | −0.0146 | −0.0141 |
| 0.00 | −0.0143 | −0.0143 | −0.0143 |
| 0.02 | −0.0145 | −0.0146 | −0.0141 |
| 0.04 | −0.0151 | −0.0156 | −0.0136 |
| 0.06 | −0.0165 | −0.0172 | −0.0128 |
| 0.08 | −0.0189 | −0.0194 | −0.0118 |
| 0.10 | −0.0223 | −0.0221 | −0.0105 |
| 0.12 | −0.0270 | −0.0253 | −0.0091 |
| 0.14 | −0.0325 | −0.0288 | −0.0074 |
| 0.16 | −0.0384 | −0.0325 | −0.0056 |
| 0.18 | −0.0438 | −0.0364 | −0.0037 |
| 0.20 | −0.0479 | −0.0406 | −0.0021 |
| 0.22 | −0.0502 | −0.0452 | −0.0009 |
| 0.24 | −0.0502 | −0.0502 | −0.0004 |

Its rise is its mean move away from the gap at ±0.04 Å⁻¹, and a parabola has m/mₑ = 3.81 eV Å² × k² over that rise. These masses are the fitted series' at this one point, and the next section's average over all the warm carriers. A rise that is smaller than the fit's miss of 1.6 meV gives only a rough one.

| Along | Rise (meV) | Mass (mₑ) |
| --- | --- | --- |
| [0 0 −1] | 0.80 | 7.6 |
| [0 −1 0] | 1.30 | 4.7 |
| [1 0 0] | −0.70 | bends towards the gap |

The band at the electrons' edge, in eV from that edge, through k = (0.5, 0, 0):

| Distance (Å⁻¹) | Along [0 0 1] | Along [1 2 0] | Along [2 −1 0] |
| --- | --- | --- | --- |
| −0.24 | 0.0527 | 0.0645 | 0.0412 |
| −0.22 | 0.0527 | 0.0574 | 0.0374 |
| −0.20 | 0.0493 | 0.0500 | 0.0333 |
| −0.18 | 0.0430 | 0.0425 | 0.0290 |
| −0.16 | 0.0350 | 0.0350 | 0.0244 |
| −0.14 | 0.0263 | 0.0278 | 0.0198 |
| −0.12 | 0.0181 | 0.0211 | 0.0153 |
| −0.10 | 0.0114 | 0.0150 | 0.0111 |
| −0.08 | 0.0064 | 0.0098 | 0.0073 |
| −0.06 | 0.0031 | 0.0055 | 0.0042 |
| −0.04 | 0.0011 | 0.0024 | 0.0018 |
| −0.02 | 0.0002 | 0.0006 | 0.0004 |
| 0.00 | −0.0001 | −0.0001 | −0.0001 |
| 0.02 | 0.0002 | 0.0006 | 0.0004 |
| 0.04 | 0.0011 | 0.0024 | 0.0018 |
| 0.06 | 0.0031 | 0.0055 | 0.0042 |
| 0.08 | 0.0064 | 0.0098 | 0.0073 |
| 0.10 | 0.0114 | 0.0150 | 0.0111 |
| 0.12 | 0.0181 | 0.0211 | 0.0153 |
| 0.14 | 0.0263 | 0.0278 | 0.0198 |
| 0.16 | 0.0350 | 0.0350 | 0.0244 |
| 0.18 | 0.0430 | 0.0425 | 0.0290 |
| 0.20 | 0.0493 | 0.0500 | 0.0333 |
| 0.22 | 0.0527 | 0.0574 | 0.0374 |
| 0.24 | 0.0527 | 0.0645 | 0.0412 |

Its rises and masses are found in the same way. A rise that is smaller than the fit's miss gives only a rough mass.

| Along | Rise (meV) | Mass (mₑ) |
| --- | --- | --- |
| [0 0 1] | 1.20 | 5.1 |
| [1 2 0] | 2.50 | 2.4 |
| [2 −1 0] | 1.90 | 3.2 |

### Effective masses

The mass that counts for conduction averages over every valley and band that the carriers occupy. With one time τ between collisions, σ = ne²τ/m, so the calculated σ/τ and n give the tensor 1/m without any knowledge of τ.

For holes at 300 K, BoltzTraP2 returned these densities and conductivities, with σ/τ in 10¹⁶ S/(m s):

| Fermi level into the band (eV) | Holes per cm³ | xx | xy | xz | yy | yz | zz |
| --- | --- | --- | --- | --- | --- | --- | --- |
| −0.280 | 1.42×10¹⁶ | 0.0022 | 0.0000 | −0.0001 | 0.0055 | 0.0000 | 0.0051 |
| −0.260 | 3.09×10¹⁶ | 0.0048 | 0.0000 | −0.0001 | 0.0120 | 0.0000 | 0.0112 |
| −0.240 | 6.69×10¹⁶ | 0.0105 | 0.0000 | −0.0003 | 0.0261 | 0.0000 | 0.0242 |
| −0.220 | 1.45×10¹⁷ | 0.0228 | 0.0000 | −0.0005 | 0.0566 | 0.0000 | 0.0525 |
| −0.200 | 3.14×10¹⁷ | 0.0494 | 0.0000 | −0.0012 | 0.1226 | 0.0000 | 0.1137 |
| −0.180 | 6.81×10¹⁷ | 0.1071 | 0.0000 | −0.0026 | 0.2657 | 0.0000 | 0.2464 |
| −0.160 | 1.48×10¹⁸ | 0.2320 | 0.0000 | −0.0056 | 0.5756 | 0.0000 | 0.5338 |
| −0.140 | 3.20×10¹⁸ | 0.5021 | 0.0000 | −0.0120 | 1.2464 | 0.0000 | 1.1558 |
| −0.120 | 6.92×10¹⁸ | 1.0852 | 0.0000 | −0.0256 | 2.6956 | 0.0000 | 2.4996 |
| −0.100 | 1.50×10¹⁹ | 2.3373 | 0.0000 | −0.0542 | 5.8146 | 0.0000 | 5.3909 |
| −0.080 | 3.22×10¹⁹ | 4.9976 | 0.0000 | −0.1109 | 12.4729 | 0.0000 | 11.5597 |
| −0.060 | 6.87×10¹⁹ | 10.5247 | 0.0000 | −0.2116 | 26.4437 | 0.0000 | 24.4907 |

Between those rows, the 1.0×10¹⁷ holes per cm³ of a net doping of 10¹⁷ have this σ/τ, in the same unit:

```
    0.015720     0.000000    -0.000378
    0.000000     0.038996     0.000000
   -0.000378     0.000000     0.036171
```

Dividing by ne²/mₑ = 0.2818, also in that unit, gives 1/m in 1/mₑ:

```
    0.05578     0.00000    -0.00134
    0.00000     0.13839     0.00000
   -0.00134     0.00000     0.12836
```

Its principal masses are 7.2 along [0 0 −1], 7.8 along [0 −1 0] and 18 along [−1 0 0]. The conductivity mass of grains side by side is their harmonic mean, 9.30 mₑ. The Fermi level lies 0.230 eV from the edge, inside the gap, where one parabolic band of free electrons would hold 3.49×10¹⁵ per cm³. The density-of-states mass is therefore (1.00×10¹⁷/3.49×10¹⁵)^(2/3) = 9.37 mₑ.

With four different tenths of the k-points left out of the fit, though never the two at the edges, the conductivity mass is 9.483, 9.224, 9.524 and 9.550. Its largest change, 0.25 mₑ, is taken as the error from the sampling.

For electrons at 300 K, BoltzTraP2 returned these densities and conductivities, with σ/τ in 10¹⁶ S/(m s):

| Fermi level into the band (eV) | Electrons per cm³ | xx | xy | xz | yy | yz | zz |
| --- | --- | --- | --- | --- | --- | --- | --- |
| −0.260 | 1.05×10¹⁶ | 0.0031 | 0.0000 | 0.0009 | 0.0078 | 0.0000 | 0.0044 |
| −0.240 | 2.28×10¹⁶ | 0.0067 | 0.0000 | 0.0019 | 0.0169 | 0.0000 | 0.0096 |
| −0.220 | 4.94×10¹⁶ | 0.0145 | 0.0000 | 0.0041 | 0.0366 | 0.0000 | 0.0208 |
| −0.200 | 1.07×10¹⁷ | 0.0315 | 0.0000 | 0.0089 | 0.0794 | 0.0000 | 0.0450 |
| −0.180 | 2.32×10¹⁷ | 0.0682 | 0.0000 | 0.0193 | 0.1720 | 0.0000 | 0.0975 |
| −0.160 | 5.03×10¹⁷ | 0.1478 | 0.0000 | 0.0419 | 0.3727 | 0.0000 | 0.2113 |
| −0.140 | 1.09×10¹⁸ | 0.3201 | 0.0000 | 0.0908 | 0.8074 | 0.0000 | 0.4575 |
| −0.120 | 2.36×10¹⁸ | 0.6920 | 0.0000 | 0.1963 | 1.7474 | 0.0000 | 0.9896 |
| −0.100 | 5.10×10¹⁸ | 1.4920 | 0.0000 | 0.4235 | 3.7752 | 0.0000 | 2.1350 |
| −0.080 | 1.10×10¹⁹ | 3.1970 | 0.0000 | 0.9087 | 8.1252 | 0.0000 | 4.5820 |
| −0.060 | 2.35×10¹⁹ | 6.7637 | 0.0000 | 1.9283 | 17.3497 | 0.0000 | 9.7249 |
| −0.040 | 4.98×10¹⁹ | 13.9522 | 0.0000 | 4.0012 | 36.4632 | 0.0000 | 20.1869 |

Between those rows, the 1.0×10¹⁷ electrons per cm³ of a net doping of 10¹⁷ have this σ/τ, in the same unit:

```
    0.029401     0.000000     0.008335
    0.000000     0.074114     0.000000
    0.008335     0.000000     0.042017
```

Dividing by ne²/mₑ = 0.2818, also in that unit, gives 1/m in 1/mₑ:

```
    0.10433     0.00000     0.02958
    0.00000     0.26301     0.00000
    0.02958     0.00000     0.14910
```

Its principal masses are 3.8 along [0 0 −1], 6.1 along [−1 −2 0] and 11 along [−2 1 0]. The conductivity mass of grains side by side is their harmonic mean, 5.81 mₑ. The Fermi level lies 0.202 eV from the edge, inside the gap, where one parabolic band of free electrons would hold 1.02×10¹⁶ per cm³. The density-of-states mass is therefore (1.00×10¹⁷/1.02×10¹⁶)^(2/3) = 4.57 mₑ.

With four different tenths of the k-points left out of the fit, though never the two at the edges, the conductivity mass is 5.794, 5.847, 5.959 and 5.967. Its largest change, 0.16 mₑ, is taken as the error from the sampling. BoltzTraP2's four fits and sums, for both carriers, took 14 s on 4 CPUs (Intel Xeon).

Hotter carriers reach further from the edge, where a band is no longer a parabola and other valleys begin:

| Carriers | T (K) | Lightest | Middle | Heaviest | Conductivity mass | Density-of-states mass |
| --- | --- | --- | --- | --- | --- | --- |
| holes | 300 | 7.23 | 7.79 | 17.9 | 9.30 | 9.37 |
| holes | 600 | 12.7 | 13.9 | over 30 | 16.7 | 9.13 |
| holes | 900 | 17.8 | 21.4 | over 30 | 24.4 | 8.53 |
| electrons | 300 | 3.80 | 6.10 | 11.2 | 5.81 | 4.57 |
| electrons | 600 | 6.05 | 13.1 | 21.9 | 10.5 | 5.41 |
| electrons | 900 | 8.59 | 20.4 | over 30 | 15.2 | 5.26 |

### The undoped crystal

A band holds carriers as N = 2(m kT/2πħ²)^(3/2) levels at its edge would, with m the density-of-states mass above. Heat then excites nᵢ = √(N_c N_v) exp(−E_g/2kT) of each kind. The gap is 1.646 + 1.862 = 3.508 eV, with the correction from the dielectric-dependent hybrid of r²SCAN, and is kept at its value for atoms at rest. Hybrids differ in how much exact exchange they mix in, and so in the gap. In the calculation of this polymorph's optics, HSE06 widens it by 2.694 − 1.646 = 1.048 eV. That would multiply nᵢ at 300 K by exp((1.862 − 1.048) eV/2kT), which is about 6.9×10⁶, and shows how uncertain nᵢ is.

| T (K) | N_c (per cm³) | N_v (per cm³) | E_g/2kT | nᵢ (per cm³) | Fermi level above the valence top (eV) |
| --- | --- | --- | --- | --- | --- |
| 300 | 2.45×10²⁰ | 7.20×10²⁰ | 67.84 | 1.45×10⁻⁹ | 1.768 |
| 600 | 8.92×10²⁰ | 1.96×10²¹ | 33.92 | 2.46×10⁶ | 1.774 |
| 900 | 1.57×10²¹ | 3.25×10²¹ | 22.61 | 3.42×10¹¹ | 1.782 |

### Limits

A mass's error bar is its largest change when a tenth of the k-points is left out of the fit. That covers the sampling alone, and not the functional or the model. Two of the holes' bands meet within 0.1 eV of the edge. The series rounds such a crossing, which can move the mass by more than its error bar. Two of the electrons' bands meet within 0.1 eV of the edge. The series rounds such a crossing, which can move the mass by more than its error bar. Spin–orbit coupling is left out of S1, though heavy elements make up much of a band edge in the run that relaxed the cell, so that side's mass is uncertain. No Boltzmann mobility is given for holes. The holes' conductivity mass is over 3 electron masses, so they would go only about an atomic spacing between collisions, and band transport doesn't describe them. No Boltzmann mobility is given for electrons. The electrons' conductivity mass is over 3 electron masses, so they would go only about an atomic spacing between collisions, and band transport doesn't describe them. Whether the crystal can be doped is a question for its defects.

## Thermoelectric transport in Na2Cu4TeCl8 (S1)

The bands are VASP's, in r²SCAN, with a Hubbard U where the polymorph has one.

The values are those of state S1, which stands for the polymorph. The bands, and any rates of scattering, are those of the calculation of the carriers.

### From the bands alone

The Seebeck coefficient S is the mean entropy that a carrier takes with it, over its charge. It depends on how the time between collisions changes with energy, and not on its size, so with few carriers, all of one kind, the bands nearly settle it. Rigid bands are filled to each doping. Two simple models show how much it hangs on the scattering: one time for all carriers, and a rate in proportion to the density of states, as sound waves give. σ/τ is the conductivity for each second of that one time. A mean S is tr(σS)/tr σ, in which each direction counts by its conductivity, so off-diagonal terms can put it outside the three entries shown. The second model's rate can turn the sign of S, which is that model's doing and no prediction. Where heat excites about as many carriers as the doping gives, electrons and holes cancel in S, which then hangs on the gap and on the ratio of their times.

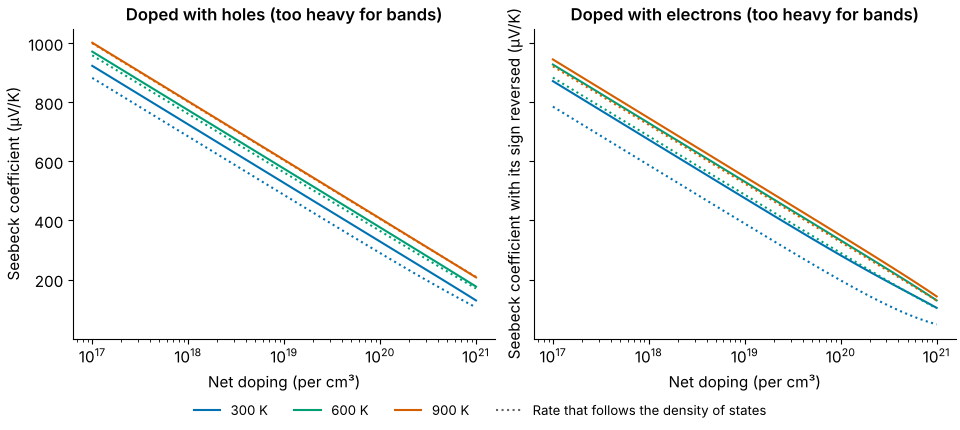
The Seebeck coefficient of Na2Cu4TeCl8 (S1) from its bands alone, for grains side by side. Solid lines give every carrier the same time between collisions, and dotted ones a rate of scattering in proportion to the density of states. Where the carriers are too heavy for bands, the values are only formal.

With holes, which are too heavy for band transport, so that these are formal values, BoltzTraP2's sums give the following, with S in μV/K:

| T (K) | Net doping per cm³ | Fermi level into the band (eV) | S xx | S yy | S zz | Mean S | Mean S in the second model | σ/τ (S/(m s)) |
| --- | --- | --- | --- | --- | --- | --- | --- | --- |
| 300 | 10¹⁷ | −0.230 | +905 | +927 | +929 | +924 | +883 | 3.03×10¹⁴ |
| 300 | 3×10¹⁷ | −0.201 | +810 | +832 | +834 | +829 | +788 | 9.09×10¹⁴ |
| 300 | 10¹⁸ | −0.170 | +706 | +728 | +731 | +725 | +684 | 3.03×10¹⁵ |
| 300 | 3×10¹⁸ | −0.142 | +612 | +634 | +636 | +631 | +590 | 9.08×10¹⁵ |
| 300 | 10¹⁹ | −0.110 | +508 | +530 | +532 | +527 | +486 | 3.02×10¹⁶ |
| 300 | 3×10¹⁹ | −0.082 | +413 | +435 | +438 | +432 | +392 | 9.03×10¹⁶ |
| 300 | 10²⁰ | −0.050 | +310 | +331 | +334 | +329 | +290 | 2.96×10¹⁷ |
| 300 | 3×10²⁰ | −0.019 | +217 | +236 | +240 | +234 | +199 | 8.49×10¹⁷ |
| 300 | 10²¹ | +0.019 | +116 | +128 | +135 | +129 | +106 | 2.43×10¹⁸ |
| 600 | 10¹⁷ | −0.511 | +971 | +978 | +966 | +972 | +959 | 1.69×10¹⁴ |
| 600 | 3×10¹⁷ | −0.454 | +877 | +883 | +871 | +877 | +865 | 5.06×10¹⁴ |
| 600 | 10¹⁸ | −0.392 | +773 | +779 | +767 | +774 | +761 | 1.68×10¹⁵ |
| 600 | 3×10¹⁸ | −0.335 | +678 | +685 | +673 | +679 | +666 | 5.05×10¹⁵ |
| 600 | 10¹⁹ | −0.273 | +575 | +581 | +569 | +575 | +563 | 1.68×10¹⁶ |
| 600 | 3×10¹⁹ | −0.216 | +480 | +486 | +474 | +480 | +468 | 5.03×10¹⁶ |
| 600 | 10²⁰ | −0.153 | +376 | +382 | +370 | +377 | +365 | 1.66×10¹⁷ |
| 600 | 3×10²⁰ | −0.094 | +282 | +288 | +274 | +281 | +271 | 4.83×10¹⁷ |
| 600 | 10²¹ | −0.025 | +180 | +184 | +167 | +176 | +170 | 1.45×10¹⁸ |
| 900 | 10¹⁷ | −0.806 | +1007 | +1013 | +987 | +1002 | +1000 | 1.16×10¹⁴ |
| 900 | 3×10¹⁷ | −0.720 | +913 | +918 | +892 | +907 | +906 | 3.46×10¹⁴ |
| 900 | 10¹⁸ | −0.627 | +809 | +815 | +788 | +804 | +802 | 1.15×10¹⁵ |
| 900 | 3×10¹⁸ | −0.542 | +714 | +720 | +694 | +709 | +707 | 3.46×10¹⁵ |
| 900 | 10¹⁹ | −0.448 | +611 | +616 | +590 | +605 | +604 | 1.15×10¹⁶ |
| 900 | 3×10¹⁹ | −0.363 | +516 | +522 | +495 | +511 | +509 | 3.45×10¹⁶ |
| 900 | 10²⁰ | −0.269 | +412 | +418 | +391 | +407 | +405 | 1.14×10¹⁷ |
| 900 | 3×10²⁰ | −0.182 | +318 | +323 | +295 | +312 | +311 | 3.35×10¹⁷ |
| 900 | 10²¹ | −0.081 | +215 | +220 | +188 | +207 | +209 | 1.03×10¹⁸ |

With four different tenths of the k-points left out of the fit, the mean S at 300 K and 10¹⁹ holes per cm³ is +526.2, +527.6, +525.8 and +526.3.

With electrons, which are too heavy for band transport, so that these are formal values, BoltzTraP2's sums give the following, with S in μV/K:

| T (K) | Net doping per cm³ | Fermi level into the band (eV) | S xx | S yy | S zz | Mean S | Mean S in the second model | σ/τ (S/(m s)) |
| --- | --- | --- | --- | --- | --- | --- | --- | --- |
| 300 | 10¹⁷ | −0.202 | −847 | −895 | −849 | −872 | −786 | 4.85×10¹⁴ |
| 300 | 3×10¹⁷ | −0.173 | −752 | −800 | −754 | −777 | −691 | 1.46×10¹⁵ |
| 300 | 10¹⁸ | −0.142 | −648 | −696 | −651 | −674 | −587 | 4.85×10¹⁵ |
| 300 | 3×10¹⁸ | −0.114 | −554 | −602 | −556 | −579 | −493 | 1.45×10¹⁶ |
| 300 | 10¹⁹ | −0.082 | −451 | −498 | −453 | −476 | −389 | 4.83×10¹⁶ |
| 300 | 3×10¹⁹ | −0.054 | −358 | −404 | −359 | −382 | −296 | 1.43×10¹⁷ |
| 300 | 10²⁰ | −0.021 | −260 | −303 | −258 | −282 | −197 | 4.61×10¹⁷ |
| 300 | 3×10²⁰ | +0.012 | −179 | −214 | −169 | −195 | −115 | 1.27×10¹⁸ |
| 300 | 10²¹ | +0.055 | −109 | −116 | −73 | −104 | −48 | 3.36×10¹⁸ |
| 600 | 10¹⁷ | −0.470 | −931 | −937 | −907 | −928 | −884 | 2.69×10¹⁴ |
| 600 | 3×10¹⁷ | −0.414 | −837 | −842 | −812 | −834 | −789 | 8.08×10¹⁴ |
| 600 | 10¹⁸ | −0.351 | −733 | −738 | −708 | −730 | −685 | 2.69×10¹⁵ |
| 600 | 3×10¹⁸ | −0.294 | −639 | −644 | −614 | −635 | −591 | 8.08×10¹⁵ |
| 600 | 10¹⁹ | −0.232 | −535 | −540 | −510 | −531 | −487 | 2.69×10¹⁶ |
| 600 | 3×10¹⁹ | −0.175 | −440 | −445 | −415 | −437 | −393 | 8.02×10¹⁶ |
| 600 | 10²⁰ | −0.112 | −337 | −341 | −311 | −333 | −290 | 2.63×10¹⁷ |
| 600 | 3×10²⁰ | −0.052 | −244 | −245 | −216 | −237 | −198 | 7.52×10¹⁷ |
| 600 | 10²¹ | +0.022 | −142 | −134 | −107 | −129 | −102 | 2.13×10¹⁸ |
| 900 | 10¹⁷ | −0.750 | −962 | −946 | −929 | −945 | −922 | 1.86×10¹⁴ |
| 900 | 3×10¹⁷ | −0.664 | −868 | −852 | −834 | −851 | −827 | 5.57×10¹⁴ |
| 900 | 10¹⁸ | −0.571 | −764 | −748 | −730 | −747 | −724 | 1.86×10¹⁵ |
| 900 | 3×10¹⁸ | −0.486 | −669 | −653 | −636 | −652 | −629 | 5.57×10¹⁵ |
| 900 | 10¹⁹ | −0.392 | −566 | −550 | −532 | −548 | −525 | 1.85×10¹⁶ |
| 900 | 3×10¹⁹ | −0.307 | −471 | −455 | −437 | −454 | −431 | 5.54×10¹⁶ |
| 900 | 10²⁰ | −0.212 | −367 | −350 | −333 | −349 | −327 | 1.82×10¹⁷ |
| 900 | 3×10²⁰ | −0.123 | −272 | −253 | −236 | −253 | −233 | 5.26×10¹⁷ |
| 900 | 10²¹ | −0.017 | −168 | −141 | −126 | −143 | −129 | 1.53×10¹⁸ |

With four different tenths of the k-points left out of the fit, the mean S at 300 K and 10¹⁹ electrons per cm³ is −474.5, −475.0, −477.1 and −474.0.

### Limits

The error bar on a Seebeck coefficient from the bands alone is its largest change when a tenth of the k-points is left out of the fit. That covers the sampling alone, and not the functional or the model. Two of the holes' bands meet within 0.1 eV of the edge. The series rounds such a crossing, which can move the mass by more than its error bar. Two of the electrons' bands meet within 0.1 eV of the edge. The series rounds such a crossing, which can move the mass by more than its error bar. Spin–orbit coupling is left out of S1, though heavy elements make up much of a band edge in the run that relaxed the cell, so that side's mass is uncertain. No power factor is given for holes. The holes' conductivity mass is over 3 electron masses, so they would go only about an atomic spacing between collisions, and band transport doesn't describe them. No power factor is given for electrons. The electrons' conductivity mass is over 3 electron masses, so they would go only about an atomic spacing between collisions, and band transport doesn't describe them. The holes are so heavy that they may hop, and the Seebeck coefficient of a band then doesn't apply. The electrons are so heavy that they may hop, and the Seebeck coefficient of a band then doesn't apply. The bands are taken as rigid, and as they are at 0 K. Whether the crystal can be doped so far, or survives these temperatures, isn't decided here.
